# Simulated properties of K6Rb6Tl6Hg7Au7F32, polymorph S82

The nominal charges in K6Rb6Tl6Hg7Au7F32 are K +1, Rb +1, Tl +1, Hg +1, Au +1 and F -1. A structure search gave the polymorphs and their orderings their names. “The learned potential” is the interatomic potential of that search. These logs supplement a report on the compound, whose other calculations supply the inputs that aren't derived here.

S82, an ordered state, as relaxed in r²SCAN+rVV10 with no U, in fractional coordinates:
P1; a 6.896, b 11.142, c 16.950, α 108.6, β 98.2, γ 95.6
K 0.043 0.680 0.552
K 0.544 0.882 0.591
K 0.390 0.162 0.964
K 0.920 0.818 0.193
K 0.375 0.288 0.180
K 0.570 0.458 0.444
Rb 0.361 0.649 0.145
Rb 0.387 0.048 0.359
Rb 0.952 0.540 0.281
Rb 0.946 0.283 0.052
Rb 0.979 0.917 0.436
Rb 0.454 0.899 0.043
Tl 0.483 0.708 0.361
Tl 0.798 0.140 0.216
Tl 0.094 0.024 0.704
Tl 0.867 0.582 0.992
Tl 0.772 0.223 0.576
Tl 0.028 0.325 0.422
Hg 0.705 0.898 0.832
Hg 0.947 0.897 0.977
Hg 0.303 0.296 0.621
Hg 0.211 0.738 0.794
Hg 0.356 0.439 0.932
Hg 0.776 0.229 0.832
Hg 0.585 0.594 0.678
Au 0.004 0.517 0.693
Au 0.399 0.227 0.765
Au 0.687 0.387 0.735
Au 0.392 0.516 0.789
Au 0.039 0.289 0.731
Au 0.067 0.540 0.863
Au 0.767 0.675 0.852
F 0.451 0.133 0.542
F 0.331 0.397 0.053
F 0.036 0.282 0.220
F 0.980 0.067 0.302
F 0.018 0.831 0.713
F 0.955 0.563 0.117
F 0.692 0.233 0.448
F 0.707 0.107 0.912
F 0.181 0.908 0.584
F 0.662 0.381 0.967
F 0.446 0.795 0.714
F 0.574 0.901 0.440
F 0.914 0.457 0.554
F 0.051 0.184 0.508
F 0.539 0.017 0.217
F 0.850 0.974 0.112
F 0.083 0.238 0.896
F 0.355 0.436 0.552
F 0.163 0.069 0.044
F 0.634 0.682 0.048
F 0.759 0.652 0.416
F 0.294 0.650 0.438
F 0.101 0.781 0.060
F 0.224 0.777 0.301
F 0.771 0.005 0.744
F 0.632 0.173 0.106
F 0.356 0.919 0.886
F 0.373 0.522 0.268
F 0.683 0.741 0.278
F 0.852 0.034 0.590
F 0.686 0.309 0.296
F 0.669 0.661 0.582
K has 6 or 7 F at 2.49–3.01 Å; Rb has 6 to 8 F at 2.69–3.22 Å; Tl has 4 or 6 F at 2.12–2.90 Å (uncounted ones from 2.84); Hg has 3 or 4 F at 2.12–2.71 Å; Au has 0 to 4 F at 2.21–3.59 Å (uncounted ones from 3.31).
By those neighbours, the K polyhedra share corners and faces with one another and form isolated groups and chains; the Rb polyhedra share corners, edges and faces with one another and form sheets; the Tl polyhedra share corners and edges with one another and form isolated groups; the Hg polyhedra share corners and edges with one another and form isolated groups and chains; no two Au share an anion. All the bonds between cations and anions together form isolated groups and a three-dimensional network.

A calculation below may use another cell or other axes, or relax the structure again.

## Charges and bonding of K6Rb6Tl6Hg7Au7F32 in polymorph S82

It is one ordered structure, in space group P1.

Bader's analysis divides space at the surfaces across which the electron density has no gradient, so that each nucleus has a basin. The basins were found in the density of all electrons, rebuilt from the projector-augmented waves, with the weights of Yu and Trinkle in critic2. The smooth valence density was then added up in them, since a grid can't resolve the cusps at the nuclei.

The cell has 64 atoms, and these vectors in Å, which fix the axes x, y and z and all fractional coordinates: a₁ = (6.8959, 0.0000, 0.0000); a₂ = (-1.0823, 11.0895, 0.0000); a₃ = (-2.4284, -5.6725, 15.7871). The density is that of r²SCAN+rVV10 in VASP at 600 eV, on a 5×3×2 mesh of k-points, and is tabulated on a grid of 100×160×250 points.

```
       N       E                     dE             d eps       ncg     rms          rms(c)
DAV:   1    -0.140017705971E+04   -0.14002E+04   -0.55181E+01 23952   0.686E+01    0.661E+01
DAV:   2    -0.142762949088E+04   -0.27452E+02   -0.28158E+02 25096   0.801E+01    0.440E+01
DAV:   3    -0.139060958209E+04    0.37020E+02   -0.74171E+01 23672   0.290E+01    0.326E+01
DAV:   4    -0.136475553622E+04    0.25854E+02   -0.73186E+01 24840   0.233E+01    0.113E+01
DAV:   5    -0.136347523451E+04    0.12803E+01   -0.84050E+00 24752   0.136E+01    0.836E+00
DAV:   6    -0.136297343012E+04    0.50180E+00   -0.15653E+00 24928   0.519E+00    0.632E+00
DAV:   7    -0.136291152593E+04    0.61904E-01   -0.46857E-01 23592   0.343E+00    0.436E+00
DAV:   8    -0.136255485647E+04    0.35667E+00   -0.22411E-01 23888   0.269E+00    0.292E+00
DAV:   9    -0.136239222539E+04    0.16263E+00   -0.83261E-01 24480   0.421E+00    0.172E+00
DAV:  10    -0.136242121058E+04   -0.28985E-01   -0.26114E-01 21984   0.166E+00    0.208E+00
DAV:  11    -0.136242385971E+04   -0.26491E-02   -0.11454E-02 22320   0.631E-01    0.141E+00
DAV:  12    -0.136242063538E+04    0.32243E-02   -0.12860E-02 24040   0.113E+00    0.150E+00
DAV:  13    -0.136241191199E+04    0.87234E-02   -0.13668E-02 24096   0.971E-01    0.125E+00
DAV:  14    -0.136241225891E+04   -0.34692E-03   -0.11461E-02 23688   0.442E-01    0.123E+00
DAV:  15    -0.136241317990E+04   -0.92098E-03   -0.43169E-03 21080   0.271E-01    0.129E+00
DAV:  16    -0.136241291607E+04    0.26383E-03   -0.53057E-04 20336   0.856E-02    0.125E+00
DAV:  17    -0.136241295031E+04   -0.34243E-04   -0.41155E-04 19624   0.118E-01    0.129E+00
DAV:  18    -0.136241316449E+04   -0.21418E-03   -0.82656E-04 22592   0.190E-01    0.135E+00
DAV:  19    -0.136241349209E+04   -0.32760E-03   -0.68779E-04 20312   0.113E-01    0.145E+00
DAV:  20    -0.136241356556E+04   -0.73464E-04   -0.28707E-04 19400   0.841E-02    0.160E+00
DAV:  21    -0.136241178118E+04    0.17844E-02   -0.20799E-02 21920   0.943E-01    0.422E-01
DAV:  22    -0.136241419678E+04   -0.24156E-02   -0.24221E-02 23192   0.793E-01    0.107E+00
DAV:  23    -0.136241384226E+04    0.35452E-03   -0.43417E-03 21640   0.289E-01    0.876E-01
DAV:  24    -0.136241292174E+04    0.92052E-03   -0.13023E-03 20232   0.186E-01    0.743E-01
DAV:  25    -0.136241286483E+04    0.56912E-04   -0.22781E-04 16400   0.456E-02    0.703E-01
DAV:  26    -0.136241226747E+04    0.59736E-03   -0.10499E-03 20432   0.184E-01    0.320E-01
DAV:  27    -0.136241198535E+04    0.28211E-03   -0.13823E-03 20160   0.194E-01    0.186E-01
DAV:  28    -0.136241197645E+04    0.89001E-05   -0.19925E-04 16760   0.617E-02    0.127E-01
DAV:  29    -0.136241197416E+04    0.22889E-05   -0.24797E-05  9864   0.369E-02
   1 F= -.13624120E+04 E0= -.13623927E+04  d E =-.385170E-01
```

This is critic2's table, with the atoms in order of atomic number. Volumes are in bohr³, each of 0.14818 Å³. The last column has the valence electrons in each basin, and the columns cp, ncp and mult, which label the sites, aren't used. Nor are Pop and Lap, the sums of the whole density and its Laplacian, which the cusps spoil.

```
* Integrated atomic properties
# Integrable properties 1 to 4
# Id   cp   ncp   Name  Z   mult     Volume            Pop             Lap          electrons
  1    1    1      F    9   --   1.06776630E+02  9.74208734E+00 -1.42449025E+00  7.71616190E+00
  2    2    2      F    9   --   1.16488316E+02  9.76888648E+00  6.13089216E+00  7.77737567E+00
  3    3    3      F    9   --   1.16721727E+02  9.74355677E+00 -1.24460474E+00  7.75192440E+00
  4    4    4      F    9   --   1.25969187E+02  9.76402860E+00  6.94387344E-01  7.76012484E+00
  5    5    5      F    9   --   9.91774419E+01  9.79434422E+00  4.84447747E+00  7.72341193E+00
  6    6    6      F    9   --   1.18177890E+02  9.75946270E+00  9.94517235E+00  7.76945367E+00
  7    7    7      F    9   --   1.05358575E+02  9.75653273E+00  7.50535556E+00  7.74355941E+00
  8    8    8      F    9   --   9.50543456E+01  9.80022462E+00  1.07428767E+00  7.73488130E+00
  9    9    9      F    9   --   1.09216570E+02  9.81925111E+00  7.28214761E-01  7.78151166E+00
  10   10   10     F    9   --   9.57533640E+01  9.76094427E+00  6.96007213E-01  7.74675722E+00
  11   11   11     F    9   --   1.00041312E+02  9.66942010E+00  4.24907794E-01  7.73132459E+00
  12   12   12     F    9   --   1.07525330E+02  9.75022835E+00  1.33531562E+00  7.72667180E+00
  13   13   13     F    9   --   9.10886471E+01  9.69073878E+00  1.51010938E+00  7.74611748E+00
  14   14   14     F    9   --   9.32035578E+01  9.74160028E+00 -3.11457999E+00  7.73894331E+00
  15   15   15     F    9   --   1.38753358E+02  9.76375259E+00 -5.50787780E-01  7.74767063E+00
  16   16   16     F    9   --   1.01018485E+02  9.97285109E+00 -8.25667353E-01  7.74180103E+00
  17   17   17     F    9   --   9.89883225E+01  9.84010498E+00 -2.43775407E+00  7.74987518E+00
  18   18   18     F    9   --   1.05988821E+02  9.72866010E+00  2.06441862E+00  7.75121392E+00
  19   19   19     F    9   --   1.13659788E+02  9.83784110E+00  1.08650320E-01  7.75270212E+00
  20   20   20     F    9   --   1.11013005E+02  9.77470608E+00 -2.78034470E-01  7.77332304E+00
  21   21   21     F    9   --   1.12556108E+02  9.78810715E+00 -1.86172749E+00  7.77536870E+00
  22   22   22     F    9   --   1.26148481E+02  9.71203884E+00 -6.68550872E-01  7.75595544E+00
  23   23   23     F    9   --   1.07807084E+02  1.01054410E+01 -1.00832204E-01  7.78353732E+00
  24   24   24     F    9   --   1.15706085E+02  9.75073340E+00  2.65832838E-01  7.79242348E+00
  25   25   25     F    9   --   9.33636181E+01  9.84889903E+00  1.00390770E+00  7.72753459E+00
  26   26   26     F    9   --   1.09795049E+02  9.73715734E+00 -6.42976917E-01  7.77200912E+00
  27   27   27     F    9   --   1.06649315E+02  9.68731630E+00  7.20823120E-01  7.74281907E+00
  28   28   28     F    9   --   1.21480233E+02  9.70119638E+00 -1.80944431E+00  7.74932431E+00
  29   29   29     F    9   --   1.20178444E+02  9.71574751E+00 -9.65514732E-01  7.77340070E+00
  30   30   30     F    9   --   9.56793647E+01  9.70461646E+00 -8.79512069E+00  7.75211955E+00
  31   31   31     F    9   --   1.17767206E+02  9.71295456E+00 -6.93175139E-01  7.76724722E+00
  32   32   32     F    9   --   1.04214976E+02  9.71266918E+00  1.21103921E+00  7.71885214E+00
  33   33   33     K    19  --   1.32641119E+02  1.80400421E+01  2.73473735E-01  8.11225084E+00
  34   34   34     K    19  --   1.31065113E+02  1.77146225E+01  8.18489239E-01  8.10658146E+00
  35   35   35     K    19  --   1.21196106E+02  2.16105510E+01  1.23498111E+01  8.12333617E+00
  36   36   36     K    19  --   1.32215708E+02  1.84062144E+01  1.12394716E+00  8.11042981E+00
  37   37   37     K    19  --   1.39558546E+02  1.78595796E+01 -6.53693264E-01  8.10829434E+00
  38   38   38     K    19  --   1.35439971E+02  1.84288887E+01 -5.96982934E-01  8.11193049E+00
  39   39   39     Rb   37  --   1.71983000E+02  3.89623336E+01  1.61534057E+00  8.10794415E+00
  40   40   40     Rb   37  --   1.90891497E+02  3.53058589E+01 -2.48672110E-01  8.09367498E+00
  41   41   41     Rb   37  --   1.87257121E+02  3.47771792E+01 -7.14448863E-01  8.09290487E+00
  42   42   42     Rb   37  --   1.63289965E+02  3.46248952E+01  7.32966908E-01  8.10406262E+00
  43   43   43     Rb   37  --   1.79737668E+02  3.90104459E+01 -2.03471978E+00  8.09027188E+00
  44   44   44     Rb   37  --   1.66854333E+02  3.47824858E+01  6.71562223E-04  8.10840333E+00
  45   45   45     Au   79  --   1.39928900E+02  7.31825546E+01 -5.86559306E-01  1.88419771E+01
  46   46   46     Au   79  --   1.67641821E+02  8.36100023E+01 -4.96317880E+00  1.90571376E+01
  47   47   47     Au   79  --   1.31942891E+02  7.96298657E+01  1.55209814E+00  1.90596450E+01
  48   48   48     Au   79  --   1.37300445E+02  7.38531601E+01 -6.35878145E+00  1.90483095E+01
  49   49   49     Au   79  --   1.28524711E+02  7.70565217E+01  4.84129418E+00  1.89973598E+01
  50   50   50     Au   79  --   1.48241153E+02  7.43664998E+01  1.56795560E+00  1.90684742E+01
  51   51   51     Au   79  --   1.50398786E+02  8.09199429E+01 -6.61476047E+00  1.90541103E+01
  52   52   52     Hg   80  --   1.44877975E+02  7.36843683E+01  5.12658018E+00  1.91600521E+01
  53   53   53     Hg   80  --   1.56991778E+02  7.32587285E+01  4.88410615E+00  1.92429196E+01
  54   54   54     Hg   80  --   1.28116446E+02  7.86408756E+01 -6.08540956E+00  1.92137584E+01
  55   55   55     Hg   80  --   1.39846633E+02  7.71182941E+01  2.41852220E+00  1.92487916E+01
  56   56   56     Hg   80  --   1.47900179E+02  7.55498831E+01 -4.22511415E+00  1.93465671E+01
  57   57   57     Hg   80  --   1.31541829E+02  7.59822638E+01 -1.91949335E+00  1.92624359E+01
  58   58   58     Hg   80  --   1.36211654E+02  7.33769881E+01 -2.99831948E-01  1.92446696E+01
  59   59   59     Tl   81  --   1.02185156E+02  7.69396118E+01  2.41945931E+00  1.31336669E+01
  60   60   60     Tl   81  --   1.02887351E+02  7.45732348E+01  1.77947686E-01  1.31248988E+01
  61   61   61     Tl   81  --   1.50844999E+02  7.81040467E+01 -8.34596678E+00  1.38312413E+01
  62   62   62     Tl   81  --   1.34167071E+02  8.65940368E+01 -1.37585546E+01  1.38353323E+01
  63   63   63     Tl   81  --   1.27096245E+02  8.22520370E+01 -7.09063751E-01  1.37280881E+01
  64   64   64     Tl   81  --   2.07075562E+02  7.76136271E+01  3.36202927E+00  1.41550831E+01
------------------------------------------------------------------------------------------------
  Sum                            8.14717237E+03  2.18848574E+03  2.06954454E-11  6.95000000E+02
```

critic2 took 13.0 s, reading the grids included, with 16 threads (Intel(R) Xeon(R) Processor).

The basins hold 695.000 of the cell's 695 valence electrons, and fill 1207.29 of its 1207.29 Å³. An atom's charge is the valence count that the calculation gives it, less the electrons N in its basin. Its radius is that of a sphere of the basin's volume.

| Site | Atoms | Fractional position | Valence | N | Charge (e) | Volume (Å³) | Radius (Å) |
| --- | --- | --- | --- | --- | --- | --- | --- |
| K1 | 1 | 0.043 0.680 0.552 | 9 | 8.112 | +0.888 | 19.66 | 1.67 |
| K2 | 1 | 0.544 0.882 0.591 | 9 | 8.107 | +0.893 | 19.42 | 1.67 |
| K3 | 1 | 0.390 0.162 0.964 | 9 | 8.123 | +0.877 | 17.96 | 1.62 |
| K4 | 1 | 0.920 0.818 0.193 | 9 | 8.110 | +0.890 | 19.59 | 1.67 |
| K5 | 1 | 0.375 0.288 0.180 | 9 | 8.108 | +0.892 | 20.68 | 1.70 |
| K6 | 1 | 0.570 0.458 0.444 | 9 | 8.112 | +0.888 | 20.07 | 1.69 |
| Rb1 | 1 | 0.361 0.649 0.145 | 9 | 8.108 | +0.892 | 25.49 | 1.83 |
| Rb2 | 1 | 0.387 0.048 0.359 | 9 | 8.094 | +0.906 | 28.29 | 1.89 |
| Rb3 | 1 | 0.952 0.540 0.281 | 9 | 8.093 | +0.907 | 27.75 | 1.88 |
| Rb4 | 1 | 0.946 0.283 0.052 | 9 | 8.104 | +0.896 | 24.20 | 1.79 |
| Rb5 | 1 | 0.979 0.917 0.436 | 9 | 8.090 | +0.910 | 26.63 | 1.85 |
| Rb6 | 1 | 0.454 0.899 0.043 | 9 | 8.108 | +0.892 | 24.73 | 1.81 |
| Tl1 | 1 | 0.483 0.708 0.361 | 15 | 13.134 | +1.866 | 15.14 | 1.53 |
| Tl2 | 1 | 0.798 0.140 0.216 | 15 | 13.125 | +1.875 | 15.25 | 1.54 |
| Tl3 | 1 | 0.094 0.024 0.704 | 15 | 13.831 | +1.169 | 22.35 | 1.75 |
| Tl4 | 1 | 0.867 0.582 0.992 | 15 | 13.835 | +1.165 | 19.88 | 1.68 |
| Tl5 | 1 | 0.772 0.223 0.576 | 15 | 13.728 | +1.272 | 18.83 | 1.65 |
| Tl6 | 1 | 0.028 0.325 0.422 | 15 | 14.155 | +0.845 | 30.69 | 1.94 |
| Hg1 | 1 | 0.705 0.898 0.832 | 20 | 19.160 | +0.840 | 21.47 | 1.72 |
| Hg2 | 1 | 0.947 0.897 0.977 | 20 | 19.243 | +0.757 | 23.26 | 1.77 |
| Hg3 | 1 | 0.303 0.296 0.621 | 20 | 19.214 | +0.786 | 18.98 | 1.65 |
| Hg4 | 1 | 0.211 0.738 0.794 | 20 | 19.249 | +0.751 | 20.72 | 1.70 |
| Hg5 | 1 | 0.356 0.439 0.932 | 20 | 19.347 | +0.653 | 21.92 | 1.74 |
| Hg6 | 1 | 0.776 0.229 0.832 | 20 | 19.262 | +0.738 | 19.49 | 1.67 |
| Hg7 | 1 | 0.585 0.594 0.678 | 20 | 19.245 | +0.755 | 20.18 | 1.69 |
| Au1 | 1 | 0.004 0.517 0.693 | 19 | 18.842 | +0.158 | 20.74 | 1.70 |
| Au2 | 1 | 0.399 0.227 0.765 | 19 | 19.057 | -0.057 | 24.84 | 1.81 |
| Au3 | 1 | 0.687 0.387 0.735 | 19 | 19.060 | -0.060 | 19.55 | 1.67 |
| Au4 | 1 | 0.392 0.516 0.789 | 19 | 19.048 | -0.048 | 20.35 | 1.69 |
| Au5 | 1 | 0.039 0.289 0.731 | 19 | 18.997 | +0.003 | 19.05 | 1.66 |
| Au6 | 1 | 0.067 0.540 0.863 | 19 | 19.069 | -0.069 | 21.97 | 1.74 |
| Au7 | 1 | 0.767 0.675 0.852 | 19 | 19.054 | -0.054 | 22.29 | 1.75 |
| F1 | 1 | 0.451 0.133 0.542 | 7 | 7.716 | -0.716 | 15.82 | 1.56 |
| F2 | 1 | 0.331 0.397 0.053 | 7 | 7.777 | -0.777 | 17.26 | 1.60 |
| F3 | 1 | 0.036 0.282 0.220 | 7 | 7.752 | -0.752 | 17.30 | 1.60 |
| F4 | 1 | 0.980 0.067 0.302 | 7 | 7.760 | -0.760 | 18.67 | 1.65 |
| F5 | 1 | 0.018 0.831 0.713 | 7 | 7.723 | -0.723 | 14.70 | 1.52 |
| F6 | 1 | 0.955 0.563 0.117 | 7 | 7.769 | -0.769 | 17.51 | 1.61 |
| F7 | 1 | 0.692 0.233 0.448 | 7 | 7.744 | -0.744 | 15.61 | 1.55 |
| F8 | 1 | 0.707 0.107 0.912 | 7 | 7.735 | -0.735 | 14.09 | 1.50 |
| F9 | 1 | 0.181 0.908 0.584 | 7 | 7.782 | -0.782 | 16.18 | 1.57 |
| F10 | 1 | 0.662 0.381 0.967 | 7 | 7.747 | -0.747 | 14.19 | 1.50 |
| F11 | 1 | 0.446 0.795 0.714 | 7 | 7.731 | -0.731 | 14.82 | 1.52 |
| F12 | 1 | 0.574 0.901 0.440 | 7 | 7.727 | -0.727 | 15.93 | 1.56 |
| F13 | 1 | 0.914 0.457 0.554 | 7 | 7.746 | -0.746 | 13.50 | 1.48 |
| F14 | 1 | 0.051 0.184 0.508 | 7 | 7.739 | -0.739 | 13.81 | 1.49 |
| F15 | 1 | 0.539 0.017 0.217 | 7 | 7.748 | -0.748 | 20.56 | 1.70 |
| F16 | 1 | 0.850 0.974 0.112 | 7 | 7.742 | -0.742 | 14.97 | 1.53 |
| F17 | 1 | 0.083 0.238 0.896 | 7 | 7.750 | -0.750 | 14.67 | 1.52 |
| F18 | 1 | 0.355 0.436 0.552 | 7 | 7.751 | -0.751 | 15.71 | 1.55 |
| F19 | 1 | 0.163 0.069 0.044 | 7 | 7.753 | -0.753 | 16.84 | 1.59 |
| F20 | 1 | 0.634 0.682 0.048 | 7 | 7.773 | -0.773 | 16.45 | 1.58 |
| F21 | 1 | 0.759 0.652 0.416 | 7 | 7.775 | -0.775 | 16.68 | 1.58 |
| F22 | 1 | 0.294 0.650 0.438 | 7 | 7.756 | -0.756 | 18.69 | 1.65 |
| F23 | 1 | 0.101 0.781 0.060 | 7 | 7.784 | -0.784 | 15.98 | 1.56 |
| F24 | 1 | 0.224 0.777 0.301 | 7 | 7.792 | -0.792 | 17.15 | 1.60 |
| F25 | 1 | 0.771 0.005 0.744 | 7 | 7.728 | -0.728 | 13.84 | 1.49 |
| F26 | 1 | 0.632 0.173 0.106 | 7 | 7.772 | -0.772 | 16.27 | 1.57 |
| F27 | 1 | 0.356 0.919 0.886 | 7 | 7.743 | -0.743 | 15.80 | 1.56 |
| F28 | 1 | 0.373 0.522 0.268 | 7 | 7.749 | -0.749 | 18.00 | 1.63 |
| F29 | 1 | 0.683 0.741 0.278 | 7 | 7.773 | -0.773 | 17.81 | 1.62 |
| F30 | 1 | 0.852 0.034 0.590 | 7 | 7.752 | -0.752 | 14.18 | 1.50 |
| F31 | 1 | 0.686 0.309 0.296 | 7 | 7.767 | -0.767 | 17.45 | 1.61 |
| F32 | 1 | 0.669 0.661 0.582 | 7 | 7.719 | -0.719 | 15.44 | 1.54 |

For an error bar the charges were found again in r²SCAN with lighter settings: 500 eV, a 4×3×2 mesh, a grid of 90×144×200 points and no rVV10.

```
* Integrated atomic properties
# Integrable properties 1 to 4
# Id   cp   ncp   Name  Z   mult     Volume            Pop             Lap          electrons
  1    1    1      F    9   --   1.06992674E+02  9.65605837E+00  9.40724444E-01  7.71932886E+00
  2    2    2      F    9   --   1.16583696E+02  9.70060107E+00 -1.12569689E+01  7.77846228E+00
  3    3    3      F    9   --   1.16549333E+02  9.75763171E+00 -6.21603259E-01  7.75162927E+00
  4    4    4      F    9   --   1.25986283E+02  9.66777294E+00 -1.90428429E+00  7.75881061E+00
  5    5    5      F    9   --   9.93861236E+01  9.62739860E+00  7.89979448E-01  7.72653452E+00
  6    6    6      F    9   --   1.17773574E+02  9.82020537E+00 -4.79477479E-01  7.76939555E+00
  7    7    7      F    9   --   1.05194322E+02  9.64364574E+00  5.28156730E-01  7.74361534E+00
  8    8    8      F    9   --   9.51716580E+01  9.64515571E+00 -2.19886612E+00  7.73661527E+00
  9    9    9      F    9   --   1.09177401E+02  9.74733913E+00 -8.31052083E-01  7.78184957E+00
  10   10   10     F    9   --   9.58915689E+01  9.66105318E+00  5.22028744E-01  7.74991246E+00
  11   11   11     F    9   --   9.99486564E+01  9.72089858E+00  1.12945460E-01  7.73330165E+00
  12   12   12     F    9   --   1.07338515E+02  9.72711393E+00  2.53292967E+00  7.72551066E+00
  13   13   13     F    9   --   9.09298758E+01  9.75413714E+00 -7.67628433E-03  7.74610977E+00
  14   14   14     F    9   --   9.32536056E+01  9.62887204E+00  4.48373084E-01  7.74085809E+00
  15   15   15     F    9   --   1.38475921E+02  9.62942543E+00 -2.01815952E+00  7.74683488E+00
  16   16   16     F    9   --   1.01000180E+02  9.62534455E+00 -2.73010056E+00  7.74175128E+00
  17   17   17     F    9   --   9.87055964E+01  9.71687644E+00  1.18180692E+00  7.75007334E+00
  18   18   18     F    9   --   1.05762291E+02  9.71278723E+00  1.37694395E-01  7.75290538E+00
  19   19   19     F    9   --   1.13851371E+02  9.80937608E+00  2.19998134E+00  7.75494290E+00
  20   20   20     F    9   --   1.11460697E+02  9.72716415E+00  9.06056089E-01  7.77597990E+00
  21   21   21     F    9   --   1.12370737E+02  9.76984456E+00  7.83449100E-01  7.77498863E+00
  22   22   22     F    9   --   1.26044222E+02  9.64436758E+00 -8.94776838E-01  7.75596246E+00
  23   23   23     F    9   --   1.07889552E+02  9.80263951E+00 -6.22021148E-01  7.78561811E+00
  24   24   24     F    9   --   1.15902669E+02  9.93496718E+00  6.82130820E-01  7.79276005E+00
  25   25   25     F    9   --   9.32446641E+01  9.65531076E+00  6.09876689E-01  7.72902434E+00
  26   26   26     F    9   --   1.09471339E+02  1.00295962E+01 -4.05359365E-01  7.77053047E+00
  27   27   27     F    9   --   1.06408402E+02  9.82687487E+00 -2.45779265E-02  7.74305023E+00
  28   28   28     F    9   --   1.21548933E+02  9.66883370E+00  1.03497217E+00  7.74921542E+00
  29   29   29     F    9   --   1.19781474E+02  9.65709261E+00 -1.06239601E-01  7.77230378E+00
  30   30   30     F    9   --   9.54752231E+01  9.82036143E+00 -2.10544352E+00  7.75305790E+00
  31   31   31     F    9   --   1.17426535E+02  9.72980047E+00  6.29335327E-01  7.76590288E+00
  32   32   32     F    9   --   1.04096306E+02  9.69187378E+00 -4.79797944E+00  7.71983201E+00
  33   33   33     K    19  --   1.32924347E+02  1.75458819E+01  3.56066950E+00  8.11337543E+00
  34   34   34     K    19  --   1.31224939E+02  1.99162181E+01 -4.65446907E+00  8.10765676E+00
  35   35   35     K    19  --   1.21418464E+02  1.76218027E+01 -1.36334579E+00  8.12451234E+00
  36   36   36     K    19  --   1.32122641E+02  1.83730190E+01  2.13095339E+00  8.11044716E+00
  37   37   37     K    19  --   1.39898965E+02  1.77257400E+01  7.45514940E-01  8.10826975E+00
  38   38   38     K    19  --   1.35572079E+02  1.85259583E+01  1.52088004E+00  8.11213586E+00
  39   39   39     Rb   37  --   1.71686023E+02  3.44962309E+01 -2.85043471E+00  8.10817312E+00
  40   40   40     Rb   37  --   1.91006391E+02  3.94407330E+01  1.98479246E+00  8.09306697E+00
  41   41   41     Rb   37  --   1.87530438E+02  3.46498716E+01 -2.89922148E-01  8.09258393E+00
  42   42   42     Rb   37  --   1.63410514E+02  3.45891080E+01 -1.13622978E+00  8.10513712E+00
  43   43   43     Rb   37  --   1.79966235E+02  4.21368251E+01  2.98421944E+00  8.09036498E+00
  44   44   44     Rb   37  --   1.67219847E+02  3.45514878E+01 -3.61036100E+00  8.10994402E+00
  45   45   45     Au   79  --   1.39675872E+02  7.16591111E+01 -8.91849799E-01  1.88392201E+01
  46   46   46     Au   79  --   1.67873407E+02  8.07962630E+01 -7.35001795E+00  1.90587727E+01
  47   47   47     Au   79  --   1.32510629E+02  7.97035427E+01 -4.77366013E+00  1.90663084E+01
  48   48   48     Au   79  --   1.37983061E+02  7.50433584E+01  7.24984726E+00  1.90540512E+01
  49   49   49     Au   79  --   1.28795679E+02  7.19767466E+01 -1.04238302E+00  1.90022908E+01
  50   50   50     Au   79  --   1.48158715E+02  7.95847887E+01 -1.41745023E+00  1.90673650E+01
  51   51   51     Au   79  --   1.50573481E+02  8.28899153E+01 -8.71002496E+00  1.90571949E+01
  52   52   52     Hg   80  --   1.45005381E+02  7.31517393E+01  5.76529461E+00  1.91579120E+01
  53   53   53     Hg   80  --   1.56510591E+02  8.19327887E+01  3.93291697E+00  1.92368238E+01
  54   54   54     Hg   80  --   1.27773439E+02  7.37150417E+01  1.22075250E+00  1.92067070E+01
  55   55   55     Hg   80  --   1.40415110E+02  8.03217145E+01 -1.03652611E+00  1.92472887E+01
  56   56   56     Hg   80  --   1.47443619E+02  7.69292265E+01  1.23754317E+01  1.93447518E+01
  57   57   57     Hg   80  --   1.31561409E+02  7.67529429E+01  3.85683622E+00  1.92550559E+01
  58   58   58     Hg   80  --   1.35883445E+02  7.29048605E+01  5.11765039E+00  1.92405581E+01
  59   59   59     Tl   81  --   1.02435268E+02  7.27699220E+01  8.26592972E-01  1.31325040E+01
  60   60   60     Tl   81  --   1.03061002E+02  7.83207574E+01  1.22991090E+00  1.31226624E+01
  61   61   61     Tl   81  --   1.51232635E+02  7.24956772E+01 -9.05097116E-03  1.38315528E+01
  62   62   62     Tl   81  --   1.33735218E+02  7.38439285E+01  3.59090200E+00  1.38318535E+01
  63   63   63     Tl   81  --   1.26841279E+02  7.55407867E+01 -2.69997794E-01  1.37207497E+01
  64   64   64     Tl   81  --   2.06628848E+02  7.28785809E+01 -1.72329594E+00  1.41540515E+01
------------------------------------------------------------------------------------------------
  Sum                            8.14717237E+03  2.16399499E+03  1.85740312E-12  6.95000010E+02
```

critic2 took 12.9 s, reading the grids included, with 16 threads (AMD EPYC).

The error bar is the size of the change in each element's mean. It covers the settings, but neither the functional nor the choice of how to divide space.

| Element | First run (e) | Lighter settings (e) | ± |
| --- | --- | --- | --- |
| Rb | +0.900 | +0.900 | 0.000 |
| K | +0.888 | +0.887 | 0.001 |
| Tl | +1.365 | +1.368 | 0.002 |
| Hg | +0.754 | +0.759 | 0.004 |
| Au | -0.018 | -0.021 | 0.003 |
| F | -0.752 | -0.753 | 0.001 |

Hirshfeld's rule divides space otherwise. It shares the density at each point among the atoms in proportion to their free, neutral densities, and usually gives smaller charges. Here it was applied to the smooth valence density of the first run.

```
* Integrated atomic properties
# Integrable properties 1 to 4
# Id   cp   ncp   Name  Z   mult     Volume            Pop             Lap          electrons
  1    1    1      F    9   --   7.08606209E+01  9.29875336E+00 -1.82760284E+00  7.27052074E+00
  2    2    2      F    9   --   7.20518086E+01  9.32636178E+00 -1.81331566E+00  7.33457405E+00
  3    3    3      F    9   --   7.12586700E+01  9.28277827E+00 -1.89848093E+00  7.28770507E+00
  4    4    4      F    9   --   7.45136500E+01  9.29878060E+00 -1.88810525E+00  7.29173536E+00
  5    5    5      F    9   --   6.80833151E+01  9.36083011E+00 -1.78467500E+00  7.28729269E+00
  6    6    6      F    9   --   7.23003138E+01  9.29368798E+00 -1.91661005E+00  7.30098809E+00
  7    7    7      F    9   --   6.87422989E+01  9.30992522E+00 -1.86048542E+00  7.29378703E+00
  8    8    8      F    9   --   6.56243333E+01  9.36580870E+00 -1.81686572E+00  7.29993457E+00
  9    9    9      F    9   --   7.10810793E+01  9.38109896E+00 -1.81017198E+00  7.34096474E+00
  10   10   10     F    9   --   6.49823892E+01  9.30714653E+00 -1.89252672E+00  7.29154375E+00
  11   11   11     F    9   --   6.75837120E+01  9.23518270E+00 -1.77690894E+00  7.29678073E+00
  12   12   12     F    9   --   6.96900897E+01  9.29981567E+00 -1.87465719E+00  7.27254105E+00
  13   13   13     F    9   --   6.42181170E+01  9.24876039E+00 -1.83893008E+00  7.30280836E+00
  14   14   14     F    9   --   6.34321166E+01  9.27196233E+00 -1.96933274E+00  7.26682225E+00
  15   15   15     F    9   --   7.68490776E+01  9.30403135E+00 -1.87657413E+00  7.28450664E+00
  16   16   16     F    9   --   6.57696462E+01  9.51325442E+00 -1.93409089E+00  7.27941228E+00
  17   17   17     F    9   --   6.82171927E+01  9.41888901E+00 -1.74415132E+00  7.32830032E+00
  18   18   18     F    9   --   6.94682460E+01  9.29031762E+00 -1.78480914E+00  7.31230910E+00
  19   19   19     F    9   --   7.26368914E+01  9.39743050E+00 -1.81840179E+00  7.31195264E+00
  20   20   20     F    9   --   7.23622492E+01  9.32657464E+00 -1.82657241E+00  7.32248808E+00
  21   21   21     F    9   --   7.06912577E+01  9.31667473E+00 -1.93215518E+00  7.30158951E+00
  22   22   22     F    9   --   7.61772102E+01  9.23882953E+00 -1.89195738E+00  7.27987089E+00
  23   23   23     F    9   --   6.92920680E+01  9.65270877E+00 -1.87729927E+00  7.32968863E+00
  24   24   24     F    9   --   7.19472632E+01  9.26933449E+00 -1.96425480E+00  7.30901012E+00
  25   25   25     F    9   --   6.46091705E+01  9.40845551E+00 -1.83776846E+00  7.28567942E+00
  26   26   26     F    9   --   6.93341457E+01  9.27264517E+00 -1.92117150E+00  7.30485502E+00
  27   27   27     F    9   --   7.17543340E+01  9.27108603E+00 -1.69594033E+00  7.32608120E+00
  28   28   28     F    9   --   7.27497799E+01  9.23267821E+00 -1.92182865E+00  7.27762384E+00
  29   29   29     F    9   --   7.24266381E+01  9.24518417E+00 -1.92446466E+00  7.30020991E+00
  30   30   30     F    9   --   6.52239887E+01  9.25337843E+00 -1.88769197E+00  7.29793785E+00
  31   31   31     F    9   --   7.23287730E+01  9.24572377E+00 -1.89603184E+00  7.29721106E+00
  32   32   32     F    9   --   7.10404203E+01  9.29398847E+00 -1.72083846E+00  7.29972295E+00
  33   33   33     K    19  --   1.98944744E+02  1.86859030E+01  2.65070361E+00  8.75157328E+00
  34   34   34     K    19  --   2.02272259E+02  1.83857308E+01  2.81691062E+00  8.77053874E+00
  35   35   35     K    19  --   1.89886745E+02  2.22951639E+01  2.75731818E+00  8.80169391E+00
  36   36   36     K    19  --   2.04193831E+02  1.90028840E+01  2.44691429E+00  8.69913052E+00
  37   37   37     K    19  --   2.17656324E+02  1.84292171E+01  2.35796409E+00  8.67203301E+00
  38   38   38     K    19  --   2.04118095E+02  1.90512803E+01  2.54031802E+00  8.72600727E+00
  39   39   39     Rb   37  --   2.37904442E+02  3.95375682E+01  2.49803620E+00  8.67991542E+00
  40   40   40     Rb   37  --   2.62769610E+02  3.58611372E+01  2.44819180E+00  8.64537233E+00
  41   41   41     Rb   37  --   2.48754564E+02  3.53063389E+01  2.30120027E+00  8.61904527E+00
  42   42   42     Rb   37  --   2.25614776E+02  3.52426778E+01  2.75491650E+00  8.71991945E+00
  43   43   43     Rb   37  --   2.40499175E+02  3.95749404E+01  2.52485150E+00  8.65157217E+00
  44   44   44     Rb   37  --   2.36850098E+02  3.54260634E+01  2.72142664E+00  8.74867953E+00
  45   45   45     Au   79  --   1.40510862E+02  7.32172825E+01  2.59952888E-01  1.88786073E+01
  46   46   46     Au   79  --   1.53134578E+02  8.34654329E+01 -3.61392956E-01  1.89118005E+01
  47   47   47     Au   79  --   1.27556415E+02  7.95310223E+01 -2.38492273E-01  1.89602062E+01
  48   48   48     Au   79  --   1.32567850E+02  7.37767720E+01 -1.61405456E-01  1.89729123E+01
  49   49   49     Au   79  --   1.26545507E+02  7.69692159E+01 -2.07002103E-01  1.89075955E+01
  50   50   50     Au   79  --   1.38660755E+02  7.42529655E+01 -3.06432004E-01  1.89528850E+01
  51   51   51     Au   79  --   1.44010264E+02  8.08150676E+01 -2.80572042E-01  1.89491774E+01
  52   52   52     Hg   80  --   1.66999437E+02  7.40976898E+01  1.63467439E+00  1.95750180E+01
  53   53   53     Hg   80  --   1.72483235E+02  7.35545369E+01  1.15789254E+00  1.95413803E+01
  54   54   54     Hg   80  --   1.48611520E+02  7.90452392E+01  1.41084250E+00  1.96188065E+01
  55   55   55     Hg   80  --   1.61536456E+02  7.75217804E+01  1.47633189E+00  1.96534489E+01
  56   56   56     Hg   80  --   1.62357625E+02  7.58328972E+01  1.08410041E+00  1.96315200E+01
  57   57   57     Hg   80  --   1.51814179E+02  7.63666010E+01  1.51352618E+00  1.96482052E+01
  58   58   58     Hg   80  --   1.55971084E+02  7.37493288E+01  1.35227438E+00  1.96185080E+01
  59   59   59     Tl   81  --   1.81206795E+02  7.81168336E+01  4.41037049E+00  1.43407627E+01
  60   60   60     Tl   81  --   1.85264458E+02  7.57591317E+01  4.47859460E+00  1.43380741E+01
  61   61   61     Tl   81  --   2.01048672E+02  7.88622900E+01  3.04976224E+00  1.46052005E+01
  62   62   62     Tl   81  --   1.83419589E+02  8.73817279E+01  3.01351409E+00  1.46410086E+01
  63   63   63     Tl   81  --   1.76315576E+02  8.31073547E+01  3.32739408E+00  1.45988293E+01
  64   64   64     Tl   81  --   2.30391985E+02  7.80315869E+01  1.99198509E+00  1.45841250E+01
------------------------------------------------------------------------------------------------
  Sum                            8.14717237E+03  2.18848574E+03 -8.91777763E-11  6.95000000E+02
```

critic2 took 32.6 s, reading the grids included, with 16 threads (Intel(R) Xeon(R) Processor).

| Element | Valence | Mean N | Hirshfeld charge (e) | Bader charge (e) |
| --- | --- | --- | --- | --- |
| Rb | 9 | 8.677 | +0.323 | +0.900 |
| K | 9 | 8.737 | +0.263 | +0.888 |
| Tl | 15 | 14.518 | +0.482 | +1.365 |
| Hg | 20 | 19.612 | +0.388 | +0.754 |
| Au | 19 | 18.933 | +0.067 | -0.018 |
| F | 7 | 7.300 | -0.300 | -0.752 |

The nominal charges are oxidation states that were assumed with the composition, and not calculated, so they need not be this structure's. Against them the mean Bader charges are Rb +0.90 for +1 (90%), K +0.89 for +1 (89%), Tl +1.37 for +1 (137%), Hg +0.75 for +1 (75%), Au -0.02 for +1 (the opposite sign) and F -0.75 for -1 (75%).

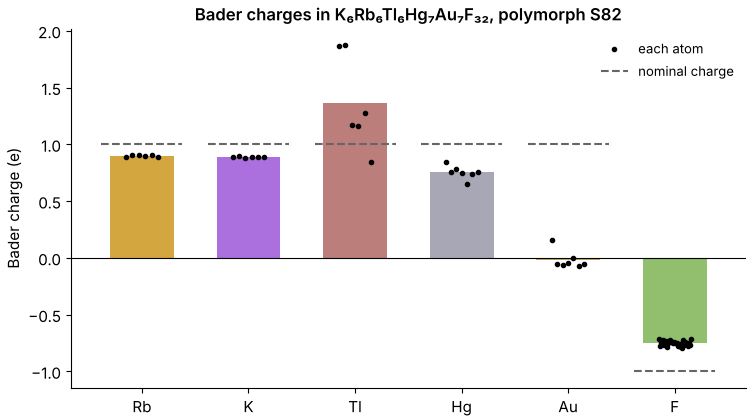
The Bader charge of each atom (dots) and each element's mean (bars), with the assumed nominal charges (dashed).

Neighbours are pairs with no third atom in the sphere that they span, and within 1.2 times either atom's nearest distance, with each distance scaled by the two covalent radii. A contact with under a fifth of the density of the densest one between the same elements is left out, as is one whose line dips twice. Along each pair's straight line the density of all electrons was interpolated, and its least value found. That lies close to the bond critical point of an unbent bond. It is low where closed shells touch, and higher where electrons are shared. Its place divides the distance into two radii.

| Pair | Distance (Å) | In the cell | Least density (e/Å³) | First radius (Å) | Second radius (Å) |
| --- | --- | --- | --- | --- | --- |
| Au1–F13 | 2.207 | 1 | 0.477 | 1.19 | 1.02 |
| Hg7–F32 | 2.115 | 1 | 0.604 | 1.14 | 0.97 |
| Hg4–F27 | 2.151 | 1 | 0.549 | 1.16 | 0.99 |
| Hg2–F19 | 2.181 | 1 | 0.514 | 1.18 | 1.00 |
| Hg6–F17 | 2.212 | 1 | 0.475 | 1.19 | 1.02 |
| Hg1–F25 | 2.258 | 1 | 0.424 | 1.22 | 1.04 |
| Hg3–F18 | 2.260 | 1 | 0.429 | 1.22 | 1.04 |
| Hg3–F14 | 2.307 | 1 | 0.383 | 1.25 | 1.06 |
| Hg3–F1 | 2.309 | 1 | 0.383 | 1.25 | 1.06 |
| Hg4–F5 | 2.321 | 1 | 0.366 | 1.25 | 1.07 |
| Tl1–F12 | 2.116 | 1 | 0.619 | 1.14 | 0.97 |
| Tl2–F3 | 2.146 | 1 | 0.572 | 1.16 | 0.99 |
| Tl2–F15 | 2.147 | 1 | 0.574 | 1.16 | 0.99 |
| Tl1–F28 | 2.149 | 1 | 0.571 | 1.16 | 0.99 |
| Tl1–F22 | 2.166 | 1 | 0.549 | 1.17 | 1.00 |
| Tl2–F4 | 2.194 | 1 | 0.512 | 1.18 | 1.01 |
| Tl4–F6 | 2.196 | 1 | 0.507 | 1.19 | 1.01 |
| Tl4–F20 | 2.198 | 1 | 0.501 | 1.19 | 1.01 |
| Tl1–F29 | 2.200 | 1 | 0.504 | 1.19 | 1.01 |
| Tl2–F26 | 2.206 | 1 | 0.497 | 1.19 | 1.01 |
| Tl5–F7 | 2.209 | 1 | 0.491 | 1.19 | 1.02 |
| Tl2–F16 | 2.212 | 1 | 0.483 | 1.19 | 1.02 |
| Tl2–F31 | 2.215 | 1 | 0.487 | 1.20 | 1.02 |
| Tl3–F5 | 2.222 | 1 | 0.471 | 1.20 | 1.02 |
| Tl1–F21 | 2.223 | 1 | 0.477 | 1.20 | 1.02 |
| Tl3–F9 | 2.237 | 1 | 0.456 | 1.21 | 1.03 |
| Tl5–F1 | 2.255 | 1 | 0.441 | 1.22 | 1.04 |
| Tl1–F24 | 2.261 | 1 | 0.438 | 1.22 | 1.04 |
| Tl5–F30 | 2.308 | 1 | 0.385 | 1.25 | 1.06 |
| Tl5–F14 | 2.387 | 1 | 0.320 | 1.29 | 1.10 |
| Tl3–F30 | 2.399 | 1 | 0.308 | 1.30 | 1.10 |
| Tl4–F10 | 2.402 | 1 | 0.313 | 1.30 | 1.10 |
| Tl3–F25 | 2.427 | 1 | 0.289 | 1.31 | 1.12 |
| Tl6–F14 | 2.458 | 1 | 0.272 | 1.33 | 1.13 |
| Tl6–F13 | 2.531 | 1 | 0.230 | 1.37 | 1.16 |
| Hg1–Hg2 | 2.763 | 1 | 0.356 | 1.38 | 1.38 |
| Hg4–Au1 | 2.643 | 1 | 0.449 | 1.32 | 1.32 |
| Hg1–Au7 | 2.669 | 1 | 0.424 | 1.33 | 1.33 |
| Hg6–Au2 | 2.675 | 1 | 0.424 | 1.36 | 1.31 |
| Hg5–Au6 | 2.683 | 1 | 0.415 | 1.34 | 1.34 |
| Hg2–Au7 | 2.729 | 1 | 0.392 | 1.36 | 1.36 |
| Hg7–Au4 | 2.768 | 1 | 0.363 | 1.38 | 1.38 |
| Hg3–Au5 | 2.799 | 1 | 0.328 | 1.40 | 1.40 |
| Hg3–Au2 | 2.802 | 1 | 0.320 | 1.40 | 1.40 |
| Hg6–Au3 | 2.809 | 1 | 0.327 | 1.40 | 1.40 |
| Hg6–Au5 | 2.839 | 1 | 0.295 | 1.42 | 1.42 |
| Hg7–Au7 | 2.843 | 1 | 0.297 | 1.42 | 1.42 |
| Hg5–Au4 | 2.845 | 1 | 0.312 | 1.45 | 1.39 |
| Hg4–Au4 | 2.860 | 1 | 0.291 | 1.43 | 1.43 |
| Hg7–Au3 | 2.888 | 1 | 0.281 | 1.44 | 1.44 |
| Hg3–Au3 | 2.923 | 1 | 0.261 | 1.46 | 1.46 |
| Hg4–Au6 | 2.962 | 1 | 0.243 | 1.48 | 1.48 |
| Hg3–Au4 | 3.053 | 1 | 0.203 | 1.53 | 1.53 |
| Hg7–Au1 | 3.089 | 1 | 0.179 | 1.54 | 1.54 |
| Hg5–Au2 | 3.135 | 1 | 0.163 | 1.57 | 1.57 |
| Au2–Au5 | 2.675 | 1 | 0.420 | 1.34 | 1.34 |
| Au6–Au7 | 2.698 | 1 | 0.401 | 1.35 | 1.35 |
| Au3–Au4 | 2.707 | 1 | 0.396 | 1.35 | 1.35 |
| Au4–Au6 | 2.712 | 1 | 0.395 | 1.36 | 1.36 |
| Au2–Au3 | 2.745 | 1 | 0.368 | 1.37 | 1.37 |
| Au3–Au5 | 2.761 | 1 | 0.359 | 1.38 | 1.38 |
| Au1–Au6 | 2.780 | 1 | 0.353 | 1.42 | 1.36 |
| Au1–Au3 | 2.809 | 1 | 0.317 | 1.40 | 1.40 |
| Au1–Au5 | 2.835 | 1 | 0.302 | 1.42 | 1.42 |
| Au4–Au7 | 2.840 | 1 | 0.306 | 1.42 | 1.42 |
| Au1–Au4 | 2.932 | 1 | 0.257 | 1.47 | 1.47 |
| Au5–Au6 | 2.947 | 1 | 0.243 | 1.47 | 1.47 |
| Au3–Au6 | 3.109 | 1 | 0.185 | 1.55 | 1.55 |
| Au2–Au4 | 3.127 | 1 | 0.185 | 1.56 | 1.56 |
| Au4–Au5 | 3.134 | 1 | 0.180 | 1.57 | 1.57 |
| Au3–Au7 | 3.136 | 1 | 0.187 | 1.57 | 1.57 |
| Tl4–Au6 | 2.685 | 1 | 0.419 | 1.34 | 1.34 |
| Tl3–Au2 | 2.752 | 1 | 0.369 | 1.38 | 1.38 |
| Tl5–Au5 | 2.816 | 1 | 0.323 | 1.41 | 1.41 |
| Tl5–Au3 | 2.905 | 1 | 0.278 | 1.45 | 1.45 |
| Tl3–Au5 | 2.911 | 1 | 0.269 | 1.46 | 1.46 |
| Tl4–Au7 | 2.913 | 1 | 0.273 | 1.46 | 1.46 |
| Tl5–Au1 | 3.334 | 1 | 0.127 | 1.67 | 1.67 |
| K1–F9 | 2.489 | 1 | 0.175 | 1.29 | 1.19 |
| K5–F3 | 2.529 | 1 | 0.153 | 1.32 | 1.21 |
| K3–F8 | 2.530 | 1 | 0.154 | 1.32 | 1.21 |
| K5–F26 | 2.531 | 1 | 0.159 | 1.32 | 1.21 |
| K2–F9 | 2.540 | 1 | 0.152 | 1.32 | 1.22 |
| K5–F28 | 2.556 | 1 | 0.139 | 1.33 | 1.23 |
| K1–F13 | 2.565 | 1 | 0.145 | 1.33 | 1.23 |
| K6–F18 | 2.565 | 1 | 0.141 | 1.33 | 1.23 |
| K3–F19 | 2.567 | 1 | 0.144 | 1.33 | 1.23 |
| K3–F27 | 2.574 | 1 | 0.135 | 1.34 | 1.24 |
| K4–F29 | 2.575 | 1 | 0.135 | 1.34 | 1.24 |
| K4–F16 | 2.575 | 1 | 0.139 | 1.34 | 1.24 |
| K2–F30 | 2.586 | 1 | 0.134 | 1.34 | 1.24 |
| K3–F17 | 2.611 | 1 | 0.126 | 1.36 | 1.25 |
| K6–F21 | 2.620 | 1 | 0.128 | 1.36 | 1.26 |
| K6–F32 | 2.628 | 1 | 0.122 | 1.37 | 1.26 |
| K5–F31 | 2.630 | 1 | 0.124 | 1.37 | 1.26 |
| K2–F32 | 2.652 | 1 | 0.115 | 1.38 | 1.27 |
| K2–F12 | 2.671 | 1 | 0.110 | 1.39 | 1.28 |
| K4–F23 | 2.671 | 1 | 0.113 | 1.39 | 1.28 |
| K2–F25 | 2.673 | 1 | 0.108 | 1.39 | 1.28 |
| K3–F2 | 2.677 | 1 | 0.114 | 1.39 | 1.28 |
| K3–F26 | 2.682 | 1 | 0.105 | 1.39 | 1.29 |
| K1–F32 | 2.699 | 1 | 0.102 | 1.40 | 1.30 |
| K2–F11 | 2.709 | 1 | 0.099 | 1.41 | 1.30 |
| K1–F21 | 2.713 | 1 | 0.098 | 1.41 | 1.30 |
| K1–F22 | 2.735 | 1 | 0.091 | 1.42 | 1.31 |
| K6–F7 | 2.738 | 1 | 0.095 | 1.42 | 1.31 |
| K1–F5 | 2.747 | 1 | 0.092 | 1.43 | 1.32 |
| K4–F4 | 2.747 | 1 | 0.095 | 1.43 | 1.32 |
| K4–F24 | 2.750 | 1 | 0.091 | 1.43 | 1.32 |
| K4–F6 | 2.781 | 1 | 0.089 | 1.45 | 1.33 |
| K5–F2 | 2.781 | 1 | 0.086 | 1.45 | 1.33 |
| K6–F13 | 2.808 | 1 | 0.079 | 1.46 | 1.35 |
| K4–F20 | 2.813 | 1 | 0.081 | 1.46 | 1.35 |
| K6–F31 | 2.813 | 1 | 0.077 | 1.46 | 1.35 |
| K5–F19 | 2.857 | 1 | 0.071 | 1.49 | 1.37 |
| K3–F10 | 2.914 | 1 | 0.064 | 1.52 | 1.40 |
| K6–F22 | 3.006 | 1 | 0.053 | 1.53 | 1.47 |
| K2–F22 | 3.159 | 1 | 0.038 | 1.61 | 1.55 |
| Rb2–F7 | 2.685 | 1 | 0.141 | 1.45 | 1.24 |
| Rb2–F15 | 2.695 | 1 | 0.137 | 1.46 | 1.24 |
| Rb1–F2 | 2.712 | 1 | 0.136 | 1.46 | 1.25 |
| Rb5–F9 | 2.719 | 1 | 0.131 | 1.47 | 1.25 |
| Rb4–F8 | 2.735 | 1 | 0.126 | 1.48 | 1.26 |
| Rb6–F27 | 2.737 | 1 | 0.129 | 1.48 | 1.26 |
| Rb1–F20 | 2.743 | 1 | 0.124 | 1.48 | 1.26 |
| Rb6–F16 | 2.745 | 1 | 0.127 | 1.48 | 1.26 |
| Rb2–F12 | 2.752 | 1 | 0.120 | 1.49 | 1.27 |
| Rb6–F23 | 2.752 | 1 | 0.124 | 1.49 | 1.27 |
| Rb6–F15 | 2.762 | 1 | 0.121 | 1.49 | 1.27 |
| Rb4–F10 | 2.777 | 1 | 0.114 | 1.50 | 1.28 |
| Rb1–F29 | 2.778 | 1 | 0.119 | 1.50 | 1.28 |
| Rb4–F26 | 2.789 | 1 | 0.114 | 1.51 | 1.28 |
| Rb1–F6 | 2.791 | 1 | 0.115 | 1.51 | 1.28 |
| Rb5–F14 | 2.793 | 1 | 0.108 | 1.51 | 1.28 |
| Rb5–F12 | 2.795 | 1 | 0.111 | 1.51 | 1.29 |
| Rb3–F21 | 2.820 | 1 | 0.106 | 1.52 | 1.30 |
| Rb4–F2 | 2.825 | 1 | 0.107 | 1.53 | 1.30 |
| Rb5–F30 | 2.829 | 1 | 0.101 | 1.53 | 1.30 |
| Rb4–F3 | 2.836 | 1 | 0.105 | 1.53 | 1.30 |
| Rb4–F17 | 2.844 | 1 | 0.101 | 1.54 | 1.31 |
| Rb6–F20 | 2.845 | 1 | 0.099 | 1.54 | 1.31 |
| Rb3–F3 | 2.876 | 1 | 0.092 | 1.55 | 1.32 |
| Rb1–F28 | 2.877 | 1 | 0.095 | 1.55 | 1.32 |
| Rb3–F6 | 2.882 | 1 | 0.088 | 1.56 | 1.33 |
| Rb2–F4 | 2.884 | 1 | 0.090 | 1.56 | 1.33 |
| Rb2–F1 | 2.888 | 1 | 0.089 | 1.56 | 1.33 |
| Rb6–F19 | 2.889 | 1 | 0.093 | 1.56 | 1.33 |
| Rb2–F24 | 2.909 | 1 | 0.089 | 1.57 | 1.34 |
| Rb4–F19 | 2.918 | 1 | 0.087 | 1.58 | 1.34 |
| Rb1–F24 | 2.923 | 1 | 0.088 | 1.58 | 1.34 |
| Rb1–F23 | 2.926 | 1 | 0.085 | 1.58 | 1.35 |
| Rb4–F6 | 2.943 | 1 | 0.082 | 1.59 | 1.35 |
| Rb6–F26 | 2.965 | 1 | 0.078 | 1.57 | 1.39 |
| Rb3–F28 | 2.967 | 1 | 0.076 | 1.57 | 1.39 |
| Rb3–F24 | 2.979 | 1 | 0.076 | 1.58 | 1.40 |
| Rb3–F29 | 3.053 | 1 | 0.064 | 1.62 | 1.43 |
| Rb5–F21 | 3.078 | 1 | 0.062 | 1.63 | 1.45 |
| Rb5–F29 | 3.086 | 1 | 0.061 | 1.64 | 1.45 |
| Rb3–F31 | 3.107 | 1 | 0.057 | 1.65 | 1.46 |
| Rb3–F22 | 3.113 | 1 | 0.057 | 1.65 | 1.46 |
| Rb5–F24 | 3.139 | 1 | 0.055 | 1.66 | 1.48 |
| Rb5–F4 | 3.217 | 1 | 0.044 | 1.71 | 1.51 |
| Tl2–Tl6 | 3.481 | 1 | 0.072 | 1.71 | 1.78 |
| K3–Hg5 | 3.325 | 1 | 0.056 | 1.56 | 1.76 |
| Rb6–Hg2 | 3.517 | 1 | 0.052 | 1.72 | 1.79 |
| Rb1–Tl1 | 3.481 | 1 | 0.055 | 1.71 | 1.78 |
| Rb3–Tl6 | 3.912 | 1 | 0.029 | 1.84 | 2.07 |
| K4–Tl4 | 3.531 | 1 | 0.042 | 1.66 | 1.87 |
| K6–Tl6 | 3.640 | 1 | 0.032 | 1.67 | 1.97 |
| K3–Au2 | 3.671 | 1 | 0.035 | 1.65 | 2.02 |
| K5–Rb4 | 3.393 | 1 | 0.037 | 1.63 | 1.76 |
| K3–Rb6 | 3.630 | 1 | 0.024 | 1.74 | 1.89 |
| K3–Rb4 | 3.781 | 1 | 0.021 | 1.81 | 1.97 |
| K4–Rb1 | 3.787 | 1 | 0.019 | 1.82 | 1.97 |
| K4–Rb3 | 3.853 | 1 | 0.017 | 1.85 | 2.00 |
| K4–Rb5 | 3.853 | 1 | 0.015 | 1.85 | 2.00 |
| K3–K5 | 3.501 | 1 | 0.023 | 1.75 | 1.75 |
| K1–K6 | 3.729 | 1 | 0.020 | 1.86 | 1.86 |
| Rb2–Rb5 | 3.638 | 1 | 0.029 | 1.82 | 1.82 |
| Rb1–Rb6 | 3.765 | 1 | 0.024 | 1.88 | 1.88 |
| Rb3–Rb4 | 4.019 | 1 | 0.016 | 2.01 | 2.01 |
| Rb3–Rb5 | 4.150 | 1 | 0.013 | 2.08 | 2.08 |

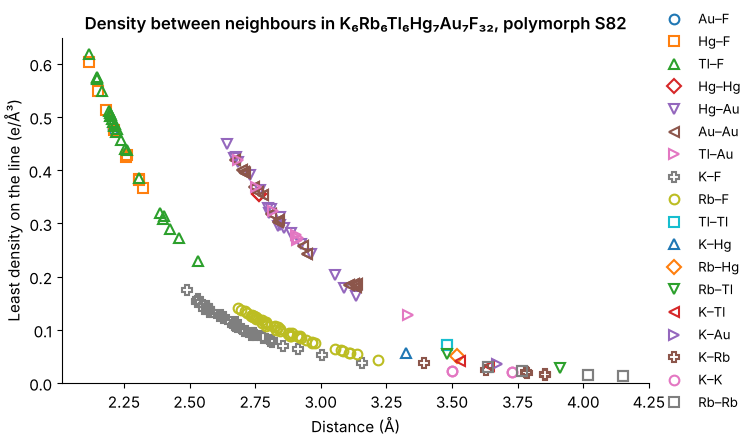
The least electron density on the straight line between each pair of neighbours, against their distance.

This is the density in e/Å³ along the densest contact of each pair of elements, against the share of the way from the first atom to the second.

| Share | Au–F, 2.21 Å | Hg–F, 2.12 Å | Tl–F, 2.12 Å | Hg–Hg, 2.76 Å | Hg–Au, 2.64 Å | Au–Au, 2.67 Å | Tl–Au, 2.68 Å | K–F, 2.49 Å | Rb–F, 2.69 Å | Tl–Tl, 3.48 Å | K–Hg, 3.33 Å | Rb–Hg, 3.52 Å | Rb–Tl, 3.48 Å | K–Tl, 3.53 Å | K–Au, 3.67 Å | K–Rb, 3.39 Å | K–K, 3.50 Å | Rb–Rb, 3.64 Å |
| --- | --- | --- | --- | --- | --- | --- | --- | --- | --- | --- | --- | --- | --- | --- | --- | --- | --- | --- |
| 0.15 | 52.4 | 61.7 | 60 | 22.4 | 25.6 | 24.3 | 25 | 5.64 | 12.8 | 11.9 | 3.83 | 4.07 | 4.19 | 3.54 | 3.35 | 3.76 | 3.58 | 3.68 |
| 0.20 | 18.3 | 21.3 | 21.8 | 9.7 | 11.1 | 10.2 | 10.9 | 3.85 | 3.85 | 4.07 | 2.21 | 2.01 | 2.05 | 1.84 | 1.64 | 2.1 | 1.9 | 1.86 |
| 0.25 | 9.45 | 11.3 | 11.7 | 4.2 | 5 | 4.62 | 4.7 | 2.61 | 2.23 | 1.4 | 1.02 | 1.04 | 1.07 | 0.783 | 0.668 | 0.951 | 0.816 | 0.928 |
| 0.30 | 4.86 | 5.89 | 6.08 | 1.87 | 2.29 | 2.15 | 2.09 | 1.52 | 1.37 | 0.536 | 0.439 | 0.487 | 0.504 | 0.311 | 0.256 | 0.397 | 0.327 | 0.421 |
| 0.35 | 2.47 | 3.01 | 3.1 | 0.94 | 1.17 | 1.1 | 1.06 | 0.827 | 0.787 | 0.235 | 0.187 | 0.22 | 0.229 | 0.127 | 0.102 | 0.164 | 0.13 | 0.183 |
| 0.40 | 1.3 | 1.59 | 1.64 | 0.553 | 0.701 | 0.658 | 0.642 | 0.442 | 0.436 | 0.121 | 0.0896 | 0.104 | 0.11 | 0.0614 | 0.0481 | 0.0723 | 0.056 | 0.0804 |
| 0.45 | 0.75 | 0.931 | 0.959 | 0.397 | 0.503 | 0.472 | 0.471 | 0.252 | 0.245 | 0.0797 | 0.0584 | 0.0601 | 0.0639 | 0.0429 | 0.0353 | 0.041 | 0.0297 | 0.0399 |
| 0.50 | 0.522 | 0.66 | 0.678 | 0.356 | 0.449 | 0.42 | 0.419 | 0.18 | 0.159 | 0.0727 | 0.0602 | 0.0522 | 0.0549 | 0.0457 | 0.0421 | 0.0391 | 0.0234 | 0.0295 |
| 0.55 | 0.48 | 0.608 | 0.622 | 0.398 | 0.499 | 0.465 | 0.46 | 0.189 | 0.143 | 0.094 | 0.0892 | 0.0689 | 0.0699 | 0.0645 | 0.0667 | 0.0621 | 0.0296 | 0.04 |
| 0.60 | 0.587 | 0.733 | 0.743 | 0.555 | 0.697 | 0.645 | 0.633 | 0.277 | 0.194 | 0.154 | 0.16 | 0.119 | 0.116 | 0.109 | 0.121 | 0.126 | 0.0558 | 0.0806 |
| 0.65 | 0.879 | 1.07 | 1.08 | 0.941 | 1.18 | 1.09 | 1.07 | 0.48 | 0.335 | 0.293 | 0.325 | 0.239 | 0.23 | 0.215 | 0.234 | 0.271 | 0.13 | 0.183 |
| 0.70 | 1.48 | 1.74 | 1.75 | 1.87 | 2.32 | 2.15 | 2.12 | 0.914 | 0.653 | 0.618 | 0.735 | 0.547 | 0.527 | 0.491 | 0.501 | 0.583 | 0.326 | 0.42 |
| 0.75 | 2.6 | 2.95 | 2.97 | 4.19 | 4.96 | 4.66 | 4.6 | 1.81 | 1.37 | 1.48 | 1.83 | 1.39 | 1.38 | 1.29 | 1.21 | 1.19 | 0.815 | 0.925 |
| 0.80 | 4.64 | 5.06 | 5.08 | 9.7 | 10.7 | 10.2 | 10.2 | 3.59 | 2.89 | 4.08 | 4.96 | 3.93 | 4.06 | 3.8 | 3.26 | 2.19 | 1.89 | 1.85 |
| 0.85 | 7.92 | 8.29 | 8.31 | 22.4 | 25.4 | 24.4 | 24.1 | 6.92 | 5.99 | 11.9 | 13.3 | 11.2 | 12 | 11.4 | 9.38 | 4.57 | 3.58 | 3.67 |

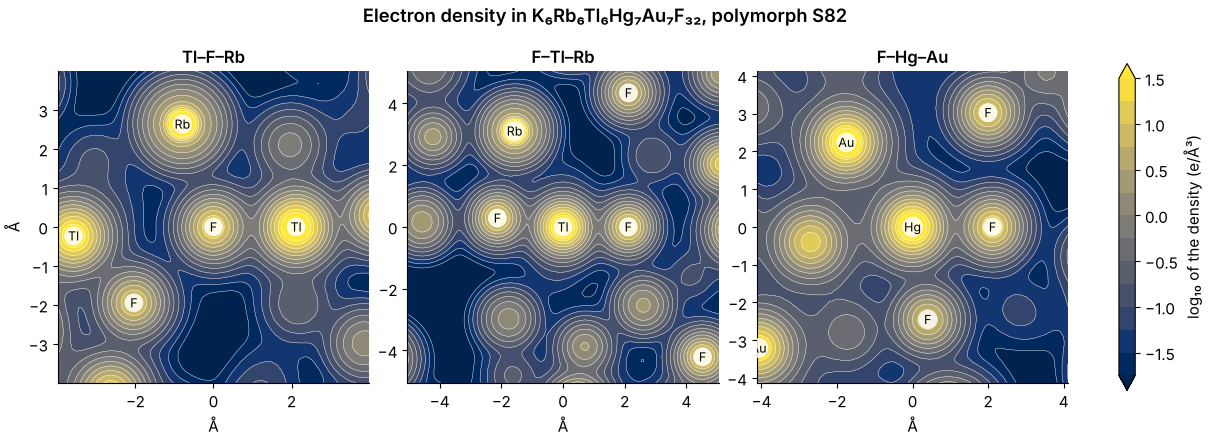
The density of all electrons in planes through Tl–F–Rb, F–Tl–Rb and F–Hg–Au, with contours a quarter of a decade apart. Atoms within 0.35 Å of a plane are labelled.

The electron localisation function, ELF, is near 1 where electrons pair, 0.5 in a uniform gas, and near 0 between closed shells. It was found from the smooth valence orbitals on a grid of 42×70×108 points, so it is only qualitative near a nucleus, and means nothing inside the cores. These are its values along the same lines.

| Share | Au–F | Hg–F | Tl–F | Hg–Hg | Hg–Au | Au–Au | Tl–Au | K–F | Rb–F | Tl–Tl | K–Hg | Rb–Hg | Rb–Tl | K–Tl | K–Au | K–Rb | K–K | Rb–Rb |
| --- | --- | --- | --- | --- | --- | --- | --- | --- | --- | --- | --- | --- | --- | --- | --- | --- | --- | --- |
| 0.25 | 0.63 | 0.60 | 0.20 | 0.52 | 0.52 | 0.55 | 0.17 | 0.87 | 0.89 | 0.28 | 0.85 | 0.88 | 0.88 | 0.82 | 0.82 | 0.85 | 0.83 | 0.88 |
| 0.30 | 0.57 | 0.56 | 0.15 | 0.43 | 0.44 | 0.45 | 0.28 | 0.86 | 0.89 | 0.30 | 0.71 | 0.81 | 0.80 | 0.62 | 0.61 | 0.75 | 0.68 | 0.82 |
| 0.35 | 0.47 | 0.46 | 0.19 | 0.34 | 0.37 | 0.36 | 0.39 | 0.78 | 0.84 | 0.20 | 0.36 | 0.55 | 0.54 | 0.20 | 0.21 | 0.43 | 0.34 | 0.66 |
| 0.40 | 0.32 | 0.34 | 0.26 | 0.27 | 0.31 | 0.29 | 0.39 | 0.52 | 0.67 | 0.10 | 0.06 | 0.17 | 0.15 | 0.03 | 0.02 | 0.09 | 0.06 | 0.27 |
| 0.45 | 0.18 | 0.21 | 0.26 | 0.25 | 0.28 | 0.27 | 0.33 | 0.17 | 0.30 | 0.05 | 0.02 | 0.03 | 0.03 | 0.01 | 0.01 | 0.01 | 0.01 | 0.03 |
| 0.50 | 0.11 | 0.14 | 0.21 | 0.26 | 0.27 | 0.27 | 0.29 | 0.04 | 0.07 | 0.05 | 0.03 | 0.02 | 0.02 | 0.02 | 0.04 | 0.01 | 0.01 | 0.01 |
| 0.55 | 0.14 | 0.17 | 0.21 | 0.26 | 0.26 | 0.26 | 0.26 | 0.07 | 0.04 | 0.12 | 0.08 | 0.05 | 0.04 | 0.04 | 0.15 | 0.08 | 0.01 | 0.03 |
| 0.60 | 0.31 | 0.35 | 0.37 | 0.28 | 0.28 | 0.27 | 0.26 | 0.25 | 0.14 | 0.27 | 0.17 | 0.12 | 0.09 | 0.09 | 0.26 | 0.41 | 0.06 | 0.27 |
| 0.65 | 0.59 | 0.61 | 0.61 | 0.34 | 0.36 | 0.35 | 0.33 | 0.59 | 0.46 | 0.38 | 0.27 | 0.22 | 0.18 | 0.17 | 0.31 | 0.72 | 0.33 | 0.65 |
| 0.70 | 0.76 | 0.76 | 0.76 | 0.42 | 0.47 | 0.45 | 0.45 | 0.77 | 0.73 | 0.43 | 0.36 | 0.32 | 0.29 | 0.29 | 0.36 | 0.84 | 0.68 | 0.81 |
| 0.75 | 0.81 | 0.79 | 0.79 | 0.52 | 0.57 | 0.56 | 0.56 | 0.83 | 0.83 | 0.35 | 0.47 | 0.44 | 0.28 | 0.29 | 0.44 | 0.89 | 0.83 | 0.88 |

| Pair | Mean ELF where the density is least |
| --- | --- |
| Au–F | 0.13 |
| Hg–F | 0.12 |
| Tl–F | 0.14 |
| Hg–Hg | 0.26 |
| Hg–Au | 0.22 |
| Au–Au | 0.21 |
| Tl–Au | 0.23 |
| K–F | 0.03 |
| Rb–F | 0.03 |
| Tl–Tl | 0.04 |
| K–Hg | 0.02 |
| Rb–Hg | 0.02 |
| Rb–Tl | 0.02 |
| K–Tl | 0.01 |
| K–Au | 0.01 |
| K–Rb | 0.01 |
| K–K | 0.01 |
| Rb–Rb | 0.01 |

Its maxima above 0.6 that lie over 0.45 Å from every nucleus mark bonding pairs, lone pairs, or the closed outer shell of an anion or a cation. One this close to a heavy atom can lie inside its core. In a void with almost no density the function is unreliable. Those over 0.5 Å beyond the nearest atom's covalent radius aren't listed. This is the highest beside each site.

| Nearest site | ELF | Fractional position | Distance (Å) | Next nearest | Its distance (Å) |
| --- | --- | --- | --- | --- | --- |
| Rb2 | 0.90 | 0.500 0.043 0.361 | 0.78 | F7 | 2.31 |
| Rb1 | 0.90 | 0.452 0.614 0.148 | 0.78 | F2 | 2.43 |
| Rb6 | 0.90 | 0.500 0.886 0.083 | 0.77 | F15 | 2.23 |
| Rb4 | 0.90 | 0.952 0.314 0.019 | 0.76 | F17 | 2.32 |
| Rb3 | 0.90 | 0.952 0.614 0.296 | 0.78 | F24 | 2.45 |
| Rb5 | 0.90 | 0.929 0.886 0.463 | 0.76 | F9 | 2.42 |
| K5 | 0.88 | 0.452 0.329 0.176 | 0.69 | F26 | 2.34 |
| K2 | 0.88 | 0.643 0.871 0.593 | 0.70 | F30 | 2.22 |
| K3 | 0.88 | 0.429 0.114 0.972 | 0.66 | F27 | 2.16 |
| K1 | 0.88 | 0.000 0.729 0.546 | 0.67 | F9 | 2.11 |
| K4 | 0.88 | 0.833 0.843 0.194 | 0.68 | F16 | 2.33 |
| K6 | 0.88 | 0.667 0.471 0.444 | 0.67 | F21 | 2.27 |
| F1 | 0.85 | 0.429 0.129 0.509 | 0.53 | Rb2 | 2.38 |
| F25 | 0.85 | 0.714 0.986 0.713 | 0.57 | K2 | 2.12 |
| F12 | 0.85 | 0.571 0.900 0.472 | 0.55 | K2 | 2.12 |
| F32 | 0.85 | 0.667 0.614 0.556 | 0.57 | K6 | 2.09 |
| F16 | 0.85 | 0.881 0.943 0.130 | 0.56 | K4 | 2.03 |
| F5 | 0.85 | 0.952 0.829 0.722 | 0.50 | F25 | 2.39 |
| F10 | 0.85 | 0.667 0.386 0.000 | 0.55 | Hg5 | 2.50 |
| F15 | 0.85 | 0.548 0.014 0.250 | 0.57 | Rb2 | 2.24 |
| F8 | 0.85 | 0.643 0.114 0.926 | 0.54 | K3 | 2.00 |
| F7 | 0.85 | 0.667 0.186 0.426 | 0.54 | Rb2 | 2.25 |
| F22 | 0.85 | 0.333 0.671 0.472 | 0.56 | Tl1 | 2.39 |
| F13 | 0.85 | 0.833 0.457 0.546 | 0.56 | K6 | 2.33 |
| F3 | 0.85 | 0.095 0.271 0.241 | 0.55 | Tl2 | 2.30 |
| F19 | 0.85 | 0.143 0.071 0.074 | 0.54 | Hg2 | 2.27 |
| F4 | 0.85 | 0.929 0.057 0.324 | 0.57 | Tl2 | 2.41 |
| F30 | 0.85 | 0.786 0.014 0.602 | 0.57 | K2 | 2.06 |
| F28 | 0.85 | 0.310 0.500 0.278 | 0.55 | Tl1 | 2.38 |
| F27 | 0.85 | 0.357 0.957 0.870 | 0.57 | K3 | 2.29 |
| F11 | 0.85 | 0.429 0.829 0.694 | 0.59 | K2 | 2.24 |
| F6 | 0.85 | 0.881 0.543 0.120 | 0.56 | Tl4 | 2.34 |
| F18 | 0.85 | 0.286 0.457 0.556 | 0.56 | Hg3 | 2.39 |
| F21 | 0.85 | 0.738 0.643 0.444 | 0.55 | K6 | 2.26 |
| F31 | 0.85 | 0.690 0.343 0.278 | 0.55 | Tl2 | 2.40 |
| F14 | 0.85 | 0.048 0.129 0.500 | 0.59 | Rb5 | 2.22 |
| F2 | 0.85 | 0.405 0.414 0.074 | 0.56 | Hg5 | 2.49 |
| F20 | 0.85 | 0.619 0.714 0.028 | 0.58 | Tl4 | 2.39 |
| F23 | 0.85 | 0.095 0.814 0.093 | 0.56 | K4 | 2.22 |
| F26 | 0.85 | 0.595 0.214 0.120 | 0.55 | K5 | 2.04 |
| F29 | 0.85 | 0.738 0.786 0.296 | 0.57 | K4 | 2.38 |
| F17 | 0.85 | 0.095 0.186 0.880 | 0.58 | Hg6 | 2.38 |
| F9 | 0.85 | 0.190 0.943 0.565 | 0.58 | Rb5 | 2.36 |
| F24 | 0.85 | 0.238 0.829 0.324 | 0.57 | Tl1 | 2.40 |
| Au1 | 0.64 | 0.952 0.500 0.667 | 0.50 | F13 | 1.79 |
| Au2 | 0.64 | 0.381 0.257 0.750 | 0.50 | Hg3 | 2.37 |
| Au6 | 0.63 | 0.095 0.571 0.852 | 0.49 | Au4 | 2.48 |
| Au4 | 0.63 | 0.381 0.486 0.759 | 0.51 | Au3 | 2.50 |
| Au7 | 0.63 | 0.810 0.657 0.870 | 0.51 | Au6 | 2.30 |
| Au3 | 0.63 | 0.667 0.429 0.741 | 0.49 | Au4 | 2.35 |
| Au5 | 0.63 | 0.071 0.257 0.713 | 0.48 | Au2 | 2.40 |
| Hg2 | 0.61 | 0.000 0.929 0.981 | 0.46 | F19 | 1.76 |
| Hg4 | 0.61 | 0.238 0.771 0.824 | 0.51 | F27 | 1.69 |
| Hg3 | 0.61 | 0.333 0.329 0.611 | 0.49 | F18 | 1.80 |
| Hg1 | 0.61 | 0.714 0.943 0.852 | 0.50 | F8 | 1.79 |
| Hg7 | 0.61 | 0.595 0.614 0.657 | 0.48 | F32 | 1.65 |
| Hg6 | 0.61 | 0.738 0.200 0.843 | 0.49 | F8 | 1.81 |
| Hg5 | 0.61 | 0.429 0.429 0.935 | 0.52 | F10 | 1.80 |

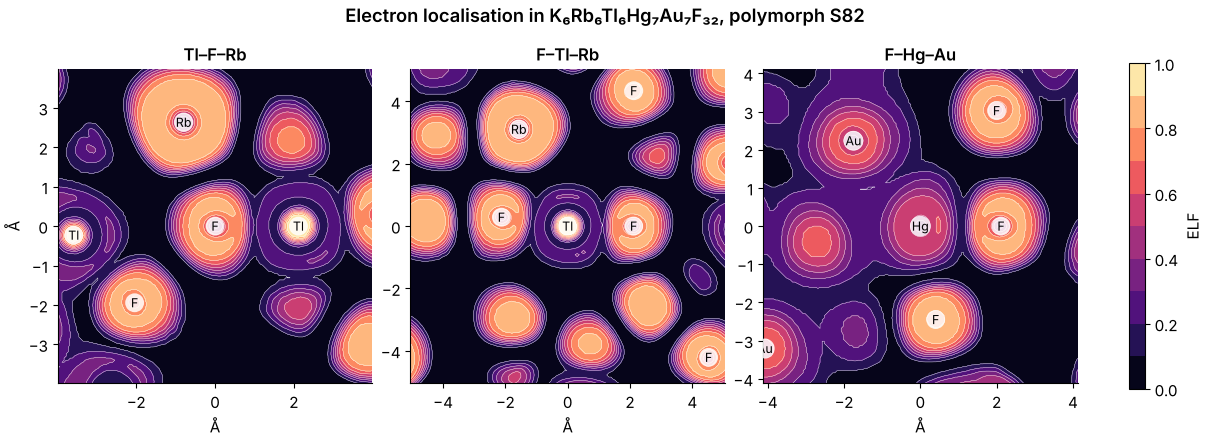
The electron localisation function of the valence electrons in planes through Tl–F–Rb, F–Tl–Rb and F–Hg–Au. Atoms within 0.35 Å of a plane are labelled, and values inside their cores mean nothing. Any specks or ragged edges where the density is low are numerical noise.

VASP averages an electron's electrostatic energy in the smooth density over a small sphere round each nucleus. Between atoms of one element, a lower energy tends to bind the core electrons more tightly. It isn't a core level, which also feels exchange and correlation, and the true shape of the atom's own shells inside its sphere. So calculated core levels can split by more or less. These are VASP's values in eV, with the atoms in order of atomic number.

```
 average (electrostatic) potential at core
       1-119.3252       2-118.6790       3-119.4220       4-119.3322       5-119.3943
       6-119.1893       7-119.1872       8-119.3071       9-118.5432      10-119.4401
      11-119.3216      12-119.2651      13-119.3810      14-119.6579      15-119.1917
      16-119.3601      17-119.0321      18-119.2783      19-118.9194      20-119.2400
      21-119.0826      22-119.1030      23-119.0418      24-119.1130      25-119.4017
      26-119.0661      27-119.3114      28-119.3224      29-119.1061      30-119.0382
      31-119.1688      32-118.9342      33 -82.5346      34 -82.0745      35 -82.3885
      36 -82.7319      37 -82.7107      38 -82.7319      39 -57.5373      40 -57.5982
      41 -57.8072      42 -57.3077      43 -57.6071      44 -57.4932      45 -97.2720
      46 -97.4785      47 -97.8996      48 -97.8345      49 -97.7581      50 -97.7559
      51 -97.6971      52 -98.0732      53 -98.2754      54 -98.3220      55 -98.2444
      56 -98.1788      57 -98.1164      58 -98.4191      59 -56.0808      60 -56.1458
      61 -56.1184      62 -56.3749      63 -56.3632      64 -55.7535
```

| Site | Energy at the core (eV) | Below the element's mean (eV) | Madelung potential of the Bader charges (V) | Of the nominal charges (V) |
| --- | --- | --- | --- | --- |
| K1 | -82.535 | +0.01 | -9.86 | -13.53 |
| K2 | -82.075 | -0.45 | -10.46 | -14.00 |
| K3 | -82.388 | -0.14 | -9.14 | -8.20 |
| K4 | -82.732 | +0.20 | -9.37 | -21.51 |
| K5 | -82.711 | +0.18 | -9.38 | -22.20 |
| K6 | -82.732 | +0.20 | -9.46 | -19.19 |
| Rb1 | -57.537 | -0.02 | -8.26 | -16.86 |
| Rb2 | -57.598 | +0.04 | -9.36 | -23.04 |
| Rb3 | -57.807 | +0.25 | -8.57 | -23.02 |
| Rb4 | -57.308 | -0.25 | -8.90 | -13.61 |
| Rb5 | -57.607 | +0.05 | -9.62 | -21.38 |
| Rb6 | -57.493 | -0.07 | -7.47 | -10.42 |
| Tl1 | -56.081 | -0.06 | -18.74 | -29.28 |
| Tl2 | -56.146 | +0.01 | -18.58 | -28.52 |
| Tl3 | -56.118 | -0.02 | -10.93 | -2.91 |
| Tl4 | -56.375 | +0.24 | -9.02 | -0.14 |
| Tl5 | -56.363 | +0.22 | -11.47 | -5.63 |
| Tl6 | -55.754 | -0.39 | -8.86 | -19.47 |
| Hg1 | -98.073 | -0.16 | -7.11 | +0.75 |
| Hg2 | -98.275 | +0.04 | -5.91 | -3.75 |
| Hg3 | -98.322 | +0.09 | -5.98 | +4.36 |
| Hg4 | -98.244 | +0.01 | -5.04 | +8.79 |
| Hg5 | -98.179 | -0.05 | -4.63 | +7.02 |
| Hg6 | -98.116 | -0.12 | -6.15 | +6.83 |
| Hg7 | -98.419 | +0.19 | -5.68 | +6.85 |
| Au1 | -97.272 | -0.40 | +1.22 | +15.27 |
| Au2 | -97.478 | -0.19 | +3.66 | +15.04 |
| Au3 | -97.900 | +0.23 | +5.18 | +22.43 |
| Au4 | -97.835 | +0.16 | +5.19 | +24.22 |
| Au5 | -97.758 | +0.09 | +3.96 | +18.28 |
| Au6 | -97.756 | +0.09 | +5.45 | +21.72 |
| Au7 | -97.697 | +0.03 | +5.46 | +18.36 |
| F1 | -119.325 | +0.13 | +5.51 | +6.52 |
| F2 | -118.679 | -0.51 | +6.09 | +6.85 |
| F3 | -119.422 | +0.23 | +7.28 | -5.42 |
| F4 | -119.332 | +0.14 | +6.61 | -6.73 |
| F5 | -119.394 | +0.20 | +6.06 | +14.87 |
| F6 | -119.189 | 0.00 | +6.57 | +2.55 |
| F7 | -119.187 | -0.01 | +5.14 | -1.23 |
| F8 | -119.307 | +0.11 | +6.18 | +13.51 |
| F9 | -118.543 | -0.65 | +5.76 | +5.36 |
| F10 | -119.440 | +0.25 | +7.24 | +16.56 |
| F11 | -119.322 | +0.13 | +6.30 | +16.70 |
| F12 | -119.265 | +0.07 | +5.74 | -5.39 |
| F13 | -119.381 | +0.19 | +6.00 | +11.33 |
| F14 | -119.658 | +0.47 | +5.55 | +4.49 |
| F15 | -119.192 | 0.00 | +6.54 | -6.08 |
| F16 | -119.360 | +0.17 | +6.77 | -0.61 |
| F17 | -119.032 | -0.16 | +7.11 | +19.77 |
| F18 | -119.278 | +0.09 | +6.46 | +11.29 |
| F19 | -118.919 | -0.27 | +5.88 | +4.22 |
| F20 | -119.240 | +0.05 | +7.87 | +10.61 |
| F21 | -119.083 | -0.11 | +6.66 | -4.87 |
| F22 | -119.103 | -0.09 | +6.37 | -4.03 |
| F23 | -119.042 | -0.15 | +7.79 | +8.92 |
| F24 | -119.113 | -0.08 | +7.11 | -6.38 |
| F25 | -119.402 | +0.21 | +6.02 | +15.26 |
| F26 | -119.066 | -0.13 | +7.12 | -1.13 |
| F27 | -119.311 | +0.12 | +7.47 | +17.00 |
| F28 | -119.322 | +0.13 | +6.82 | -6.45 |
| F29 | -119.106 | -0.09 | +6.86 | -6.62 |
| F30 | -119.038 | -0.15 | +5.97 | +7.59 |
| F31 | -119.169 | -0.02 | +6.86 | -6.60 |
| F32 | -118.934 | -0.26 | +4.79 | +7.41 |

The Madelung potentials are Ewald sums over point charges at the other nuclei. A higher one binds electrons more tightly, but it leaves out the atom's own charge and the shapes of its neighbours, so it need not follow small shifts. Their energy, E = ½ Σ qV, is -3.13 eV per atom with the Bader charges and -2.08 with the nominal ones.

## Thermal expansion and heat capacity of polymorph S82

The phonons here are calculated in the learned interatomic potential that was used for the structure search.

A harmonic crystal doesn't expand. A real one does because its frequencies change with strain, so that straining it can lower the phonons' free energy at the cost of some elastic energy. Two routes are taken. The first expands to first order about the static structure, which gives every direction. The second finds the least of the free energy over several volumes, which also gives the bulk modulus against temperature, but it keeps the static shape of the cell at each volume. Neither includes the change of frequency that the phonons' own amplitudes bring.

### Polymorph S82

The structure (P1, 64 atoms) was taken from DFT and relaxed again in the learned potential, since phonons need a structure at rest in the forces that are used. Its volume went from 18.864 to 18.791 Å³ per atom, a change of −0.4%, and the furthest that an atom moved within the cell was 0.262 Å. The conventional cell is then a = 6.936, b = 11.101 and c = 16.877 Å, with α = 108.7°, β = 98.2° and γ = 95.9°.

The force constants come from moving each of the 64 atoms of the primitive cell by ±0.02 Å along three axes, in a supercell of 2368 atoms whose shortest repeat is 36.0 Å. On a mesh of 10×6×4 wave vectors, which avoids Γ, the frequencies reach 14.59 THz and average 4.86 THz. The lowest is 0.14 THz, so none is imaginary.

The mesh's modes are spread as follows, per atom of the crystal. Each mode is divided among the elements by their shares of its kinetic energy.

| Frequency (THz) | All | F | K | Rb | Au | Hg | Tl |
| --- | --- | --- | --- | --- | --- | --- | --- |
| 0.00 to 0.49 | 0.0156 | 0.0017 | 0.0006 | 0.0012 | 0.0045 | 0.0044 | 0.0032 |
| 0.49 to 0.97 | 0.1293 | 0.0172 | 0.0049 | 0.0122 | 0.0296 | 0.0355 | 0.0298 |
| 0.97 to 1.46 | 0.2267 | 0.0271 | 0.0083 | 0.0238 | 0.0452 | 0.0638 | 0.0585 |
| 1.46 to 1.95 | 0.2549 | 0.0341 | 0.0127 | 0.0508 | 0.0433 | 0.0644 | 0.0496 |
| 1.95 to 2.43 | 0.2344 | 0.0377 | 0.0183 | 0.0629 | 0.0420 | 0.0367 | 0.0368 |
| 2.43 to 2.92 | 0.1999 | 0.0410 | 0.0243 | 0.0507 | 0.0338 | 0.0296 | 0.0205 |
| 2.92 to 3.40 | 0.1786 | 0.0524 | 0.0309 | 0.0302 | 0.0283 | 0.0213 | 0.0156 |
| 3.40 to 3.89 | 0.1819 | 0.0697 | 0.0422 | 0.0191 | 0.0221 | 0.0152 | 0.0135 |
| 3.89 to 4.38 | 0.1809 | 0.0892 | 0.0341 | 0.0112 | 0.0215 | 0.0146 | 0.0101 |
| 4.38 to 4.86 | 0.1573 | 0.0865 | 0.0269 | 0.0066 | 0.0207 | 0.0113 | 0.0053 |
| 4.86 to 5.35 | 0.1475 | 0.0879 | 0.0223 | 0.0040 | 0.0204 | 0.0084 | 0.0045 |
| 5.35 to 5.84 | 0.1529 | 0.1067 | 0.0191 | 0.0030 | 0.0137 | 0.0043 | 0.0061 |
| 5.84 to 6.32 | 0.1026 | 0.0861 | 0.0091 | 0.0016 | 0.0007 | 0.0019 | 0.0031 |
| 6.32 to 6.81 | 0.1020 | 0.0901 | 0.0058 | 0.0017 | 0.0004 | 0.0018 | 0.0022 |
| 6.81 to 7.30 | 0.0966 | 0.0866 | 0.0055 | 0.0010 | 0.0003 | 0.0014 | 0.0018 |
| 7.30 to 7.78 | 0.0905 | 0.0814 | 0.0051 | 0.0005 | 0.0002 | 0.0015 | 0.0017 |
| 7.78 to 8.27 | 0.0500 | 0.0435 | 0.0045 | 0.0001 | 0.0001 | 0.0012 | 0.0006 |
| 8.27 to 8.75 | 0.0453 | 0.0395 | 0.0040 | 0.0001 | 0.0002 | 0.0011 | 0.0005 |
| 8.75 to 9.24 | 0.0725 | 0.0680 | 0.0010 | 0.0001 | 0.0002 | 0.0023 | 0.0010 |
| 9.24 to 9.73 | 0.0547 | 0.0516 | 0.0005 | 0.0001 | 0.0005 | 0.0009 | 0.0011 |
| 9.73 to 10.21 | 0.0409 | 0.0388 | 0.0003 | 0.0001 | 0.0002 | 0.0006 | 0.0011 |
| 10.21 to 10.70 | 0.0663 | 0.0618 | 0.0004 | 0.0001 | 0.0001 | 0.0016 | 0.0023 |
| 10.70 to 11.19 | 0.0624 | 0.0577 | 0.0002 | 0.0001 | 0.0001 | 0.0014 | 0.0030 |
| 11.19 to 11.67 | 0.0371 | 0.0337 | 0.0001 | 0.0000 | 0.0000 | 0.0005 | 0.0028 |
| 11.67 to 12.16 | 0.0255 | 0.0233 | 0.0001 | 0.0000 | 0.0000 | 0.0010 | 0.0011 |
| 12.16 to 12.65 | 0.0219 | 0.0197 | 0.0001 | 0.0000 | 0.0000 | 0.0008 | 0.0013 |
| 12.65 to 13.13 | 0.0094 | 0.0085 | 0.0000 | 0.0000 | 0.0000 | 0.0006 | 0.0002 |
| 13.13 to 13.62 | 0.0156 | 0.0137 | 0.0000 | 0.0000 | 0.0000 | 0.0000 | 0.0018 |
| 13.62 to 14.11 | 0.0156 | 0.0139 | 0.0000 | 0.0000 | 0.0000 | 0.0000 | 0.0016 |
| 14.11 to 14.59 | 0.0312 | 0.0308 | 0.0001 | 0.0000 | 0.0000 | 0.0000 | 0.0003 |

#### Heat capacity and entropy

With x = hν/kT, a mode adds k·x²eˣ/(eˣ − 1)² to the heat capacity, k[x/(eˣ − 1) − ln(1 − e⁻ˣ)] to the entropy, and hν/2 + kT ln(1 − e⁻ˣ) to the free energy. These are averaged over the mesh, and given per atom. The mean square frequency is 34.34 THz², which corresponds to a Debye temperature of (h/k)·√(5⟨ν²⟩/3) = 363 K.

| T (K) | Free energy (meV) | Energy (meV) | Entropy (k) | Cv (k) | Cv (J/(g K)) |
| --- | --- | --- | --- | --- | --- |
| 0 | 30.14 | 30.14 | 0.0000 | 0.0000 | 0.0000 |
| 30 | 29.82 | 30.79 | 0.3754 | 0.6524 | 0.0647 |
| 40 | 29.40 | 31.47 | 0.6006 | 0.9210 | 0.0914 |
| 50 | 28.78 | 32.37 | 0.8323 | 1.1602 | 0.1151 |
| 75 | 26.37 | 35.41 | 1.3983 | 1.6367 | 0.1624 |
| 100 | 22.79 | 39.32 | 1.9182 | 1.9743 | 0.1958 |
| 125 | 18.14 | 43.84 | 2.3860 | 2.2140 | 0.2196 |
| 150 | 12.54 | 48.81 | 2.8057 | 2.3858 | 0.2367 |
| 200 | −1.15 | 59.60 | 3.5250 | 2.6036 | 0.2583 |
| 250 | −17.66 | 71.11 | 4.1205 | 2.7272 | 0.2705 |
| 300 | −36.53 | 83.04 | 4.6249 | 2.8023 | 0.2780 |
| 350 | −57.41 | 95.22 | 5.0608 | 2.8508 | 0.2828 |
| 400 | −80.06 | 107.58 | 5.4437 | 2.8837 | 0.2860 |
| 450 | −104.26 | 120.06 | 5.7848 | 2.9070 | 0.2884 |
| 500 | −129.86 | 132.62 | 6.0920 | 2.9240 | 0.2900 |
| 600 | −184.73 | 157.93 | 6.6273 | 2.9466 | 0.2923 |
| 700 | −243.85 | 183.38 | 7.0826 | 2.9605 | 0.2937 |
| 800 | −306.63 | 208.94 | 7.4786 | 2.9696 | 0.2946 |
| 900 | −372.61 | 234.55 | 7.8287 | 2.9759 | 0.2952 |
| 1000 | −441.45 | 260.22 | 8.1425 | 2.9804 | 0.2956 |

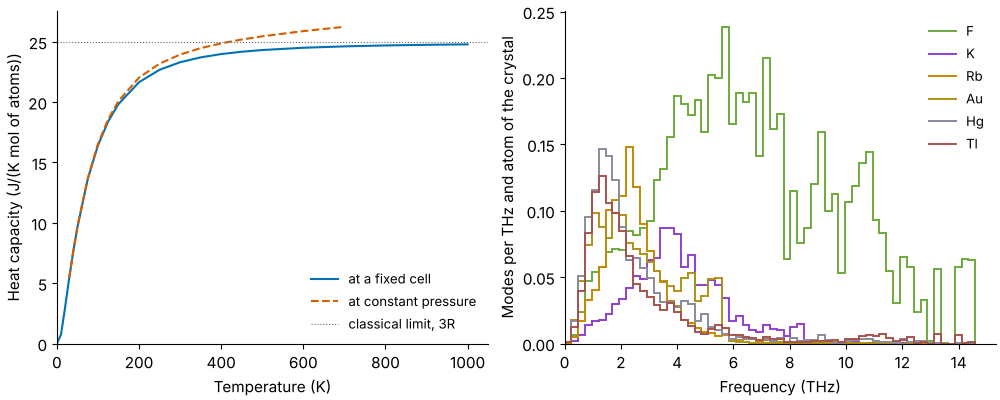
The lattice's heat capacity in S82 (left), and the density of the phonons from which it comes, divided among the elements by their shares of each mode's kinetic energy (right). The curve at constant pressure ends before the strain from warming passes 1.7% in the mean or 3% in one direction.

#### Stiffness

The cell was strained by ±0.6% in each of the six Voigt directions, with shears as engineering strains, and its atoms were relaxed each time. x, y and z are the Cartesian axes in which the conventional cell's unit vectors are a = (1.000, −0.002, 0.000), b = (−0.100, 0.995, −0.002), c = (−0.144, −0.336, 0.931). Stresses are in GPa, and positive in tension.

| Strain | xx | yy | zz | yz | xz | xy | Energy (meV/atom) | Largest shift (Å) |
| --- | --- | --- | --- | --- | --- | --- | --- | --- |
| +xx | 0.316 | 0.150 | 0.161 | 0.001 | −0.002 | 0.006 | 0.112 | 0.037 |
| −xx | −0.322 | −0.157 | −0.172 | −0.001 | 0.003 | −0.006 | 0.113 | 0.039 |
| +yy | 0.152 | 0.322 | 0.141 | 0.001 | 0.001 | −0.015 | 0.114 | 0.034 |
| −yy | −0.156 | −0.333 | −0.149 | −0.003 | −0.002 | 0.015 | 0.117 | 0.035 |
| +zz | 0.161 | 0.140 | 0.320 | 0.002 | −0.003 | −0.006 | 0.113 | 0.030 |
| −zz | −0.171 | −0.150 | −0.337 | −0.002 | 0.005 | 0.005 | 0.118 | 0.028 |
| +yz | 0.001 | 0.000 | 0.000 | 0.071 | 0.001 | −0.007 | 0.025 | 0.021 |
| −yz | −0.002 | −0.004 | −0.003 | −0.071 | −0.001 | 0.007 | 0.025 | 0.022 |
| +xz | −0.002 | 0.001 | −0.005 | 0.001 | 0.061 | −0.004 | 0.022 | 0.020 |
| −xz | 0.003 | −0.002 | 0.002 | 0.000 | −0.059 | 0.004 | 0.021 | 0.022 |
| +xy | 0.005 | −0.015 | −0.006 | −0.007 | −0.004 | 0.065 | 0.023 | 0.026 |
| −xy | −0.007 | 0.015 | 0.005 | 0.007 | 0.004 | −0.065 | 0.023 | 0.026 |

Each column of the stiffness is the difference between two such stresses over 0.012. So C₁₁ = (0.316 − (−0.322))/0.012 = 53.1 GPa. Making the matrix symmetric and giving it the relaxed structure's symmetry changes no entry by more than 0.1 GPa.

| C (GPa) | xx | yy | zz | yz | xz | xy |
| --- | --- | --- | --- | --- | --- | --- |
| xx | 53.1 | 25.6 | 27.7 | 0.2 | −0.4 | 1.0 |
| yy | 25.6 | 54.6 | 24.1 | 0.3 | 0.2 | −2.5 |
| zz | 27.7 | 24.1 | 54.7 | 0.3 | −0.6 | −0.9 |
| yz | 0.2 | 0.3 | 0.3 | 11.8 | 0.1 | −1.2 |
| xz | −0.4 | 0.2 | −0.6 | 0.1 | 10.0 | −0.6 |
| xy | 1.0 | −2.5 | −0.9 | −1.2 | −0.6 | 10.8 |

Its least eigenvalue is 9.4 GPa, so it resists every strain. Its inverse is the compliance S, and one over the sum of S's upper left nine entries is the static bulk modulus under even pressure, 35.2 GPa.

#### Grüneisen parameters

The force constants were calculated again in each of the twelve strained cells. A mode with eigenvector e and angular frequency ω then has γᵢ = −⟨e|∂D/∂εᵢ|e⟩/(2ω²) = −∂ln ω/∂εᵢ, where D is the dynamical matrix, and its volume parameter is the mean of γ along x, y and z. The optical modes at Γ are these. Modes within 0.005 THz share their mean. No separate long-range electric term is added to the phonons, so the splitting of longitudinal from transverse optical modes is missing at Γ and rough near it.

| Mode | THz | Mostly | γ xx | γ yy | γ zz | γ volume |
| --- | --- | --- | --- | --- | --- | --- |
| 4 | 0.57 | Tl 29% | −2.18 | −2.88 | 5.95 | 0.30 |
| 5 | 0.61 | F 24% | −0.18 | −2.29 | 2.02 | −0.15 |
| 6 | 0.78 | Tl 25% | 3.64 | 0.38 | 1.30 | 1.77 |
| 7 | 0.79 | Hg 35% | 1.17 | 2.04 | 1.42 | 1.54 |
| 8 | 0.82 | Tl 31% | 1.83 | 1.71 | 1.10 | 1.55 |
| 9 | 0.91 | Au 34% | 0.51 | 0.61 | 1.86 | 1.00 |
| 10 | 0.93 | F 27% | 3.61 | 2.19 | 1.04 | 2.28 |
| 11 | 1.00 | Au 32% | 2.28 | 1.24 | −0.83 | 0.90 |
| 12 | 1.02 | Au 35% | 0.17 | 0.90 | 0.91 | 0.66 |
| 13 | 1.05 | Hg 45% | −0.16 | 0.48 | 0.64 | 0.32 |
| 14 | 1.08 | Hg 42% | 0.74 | 0.50 | 1.44 | 0.89 |
| 15 | 1.12 | Hg 33% | 0.86 | 0.08 | 1.09 | 0.68 |
| 16 | 1.16 | Tl 42% | 1.50 | 1.21 | 1.31 | 1.34 |
| 17 | 1.20 | Hg 31% | 0.90 | 1.71 | 2.75 | 1.79 |
| 18 | 1.25 | Au 37% | −0.52 | 0.05 | 0.35 | −0.04 |
| 19 | 1.29 | Hg 30% | 0.60 | 0.39 | 1.07 | 0.69 |
| 20 | 1.31 | Tl 34% | 1.34 | 1.56 | 2.34 | 1.75 |
| 21 | 1.37 | Hg 35% | 0.83 | 0.22 | 1.65 | 0.90 |
| 22 | 1.40 | Hg 34% | 0.24 | 0.58 | 0.92 | 0.58 |
| 23 | 1.40 | Hg 37% | 1.52 | 1.51 | 1.17 | 1.40 |
| 24 | 1.43 | Hg 31% | 1.46 | 1.13 | 1.57 | 1.38 |
| 25 | 1.49 | Tl 26% | 2.45 | 1.34 | 1.84 | 1.88 |
| 26 | 1.49 | Hg 26% | 2.45 | 1.34 | 1.84 | 1.88 |
| 27 | 1.54 | Hg 31% | 1.29 | 0.80 | 1.39 | 1.16 |
| 28 | 1.58 | Hg 41% | 1.65 | 0.75 | 1.64 | 1.34 |
| 29 | 1.60 | Tl 29% | 2.69 | 0.96 | 1.57 | 1.74 |
| 30 | 1.62 | Hg 31% | 2.14 | 1.27 | 1.87 | 1.76 |
| 31 | 1.65 | Au 32% | 2.40 | 0.31 | 0.46 | 1.05 |
| 32 | 1.68 | Au 33% | 1.54 | 0.75 | 1.57 | 1.28 |
| 33 | 1.73 | Rb 27% | 2.84 | 0.89 | 0.96 | 1.57 |
| 34 | 1.76 | Hg 41% | 1.04 | 1.92 | 2.27 | 1.74 |
| 35 | 1.78 | Tl 31% | 1.25 | 1.55 | 1.18 | 1.33 |
| 36 | 1.82 | Hg 33% | 1.45 | 1.15 | 1.26 | 1.29 |
| 37 | 1.83 | F 27% | 1.75 | 2.12 | 1.27 | 1.72 |
| 38 | 1.86 | Hg 32% | 1.23 | 1.19 | 1.07 | 1.17 |
| 39 | 1.88 | Hg 35% | 0.96 | 1.43 | 1.55 | 1.31 |
| 40 | 1.90 | Au 23% | 0.48 | 1.09 | 1.69 | 1.08 |
| 41 | 1.92 | Rb 29% | 1.39 | 1.38 | 1.47 | 1.41 |
| 42 | 1.96 | Rb 33% | 0.98 | 1.71 | 1.69 | 1.46 |
| 43 | 2.01 | Au 25% | 1.60 | 1.82 | 1.49 | 1.64 |
| 44 | 2.06 | F 24% | 1.01 | 1.74 | 2.67 | 1.81 |
| 45 | 2.07 | Hg 29% | 1.83 | 1.50 | 1.73 | 1.69 |
| 46 | 2.15 | Au 23% | 1.76 | 1.45 | 1.78 | 1.66 |
| 47 | 2.21 | Tl 21% | 1.40 | 1.02 | 1.70 | 1.37 |
| 48 | 2.22 | Rb 23% | 1.99 | 1.72 | 1.70 | 1.80 |
| 49 | 2.26 | Rb 49% | 1.61 | 1.19 | 1.16 | 1.32 |
| 50 | 2.29 | Rb 24% | 1.02 | 1.26 | 1.26 | 1.18 |
| 51 | 2.32 | Au 28% | 0.93 | 1.28 | 1.49 | 1.23 |
| 52 | 2.36 | Rb 29% | 1.53 | 1.28 | 1.95 | 1.59 |
| 53 | 2.38 | Rb 35% | 1.52 | 1.62 | 1.68 | 1.61 |
| 54 | 2.40 | Rb 47% | 1.76 | 1.69 | 1.41 | 1.62 |
| 55 | 2.44 | Rb 28% | 0.97 | 1.26 | 1.77 | 1.33 |
| 56 | 2.46 | Rb 39% | 1.83 | 1.50 | 1.44 | 1.59 |
| 57 | 2.47 | Rb 40% | 1.73 | 1.34 | 1.38 | 1.48 |
| 58 | 2.54 | Rb 26% | 1.72 | 1.87 | 2.08 | 1.89 |
| 59 | 2.58 | Au 37% | 1.09 | 1.08 | 1.77 | 1.31 |
| 60 | 2.64 | Rb 24% | 1.68 | 1.27 | 1.81 | 1.59 |
| 61 | 2.65 | Rb 28% | 1.70 | 2.06 | 1.17 | 1.64 |
| 62 | 2.67 | Hg 25% | 2.27 | 1.75 | 1.75 | 1.92 |
| 63 | 2.70 | Rb 31% | 2.16 | 1.19 | 2.43 | 1.93 |
| 64 | 2.71 | F 30% | 0.85 | 0.85 | 1.55 | 1.08 |
| 65 | 2.80 | Au 27% | 2.26 | 1.35 | 2.29 | 1.97 |
| 66 | 2.83 | Au 23% | 1.47 | 1.39 | 1.80 | 1.56 |
| 67 | 2.86 | F 31% | 1.01 | 0.77 | 2.14 | 1.31 |
| 68 | 2.91 | Rb 25% | 1.12 | 1.34 | 1.51 | 1.32 |
| 69 | 2.95 | F 23% | 1.36 | 1.35 | 1.92 | 1.55 |
| 70 | 3.01 | Au 24% | 1.17 | 0.94 | 1.35 | 1.16 |
| 71 | 3.08 | Hg 35% | 0.62 | 1.03 | 1.34 | 1.00 |
| 72 | 3.09 | K 28% | 1.83 | 1.15 | 1.55 | 1.51 |
| 73 | 3.12 | Rb 27% | 1.85 | 1.00 | 1.45 | 1.43 |
| 74 | 3.17 | F 31% | 1.10 | 0.66 | 1.82 | 1.19 |
| 75 | 3.17 | F 43% | 1.10 | 0.66 | 1.82 | 1.19 |
| 76 | 3.22 | F 43% | 1.36 | 0.47 | 1.07 | 0.97 |
| 77 | 3.28 | Au 33% | 1.65 | 0.78 | 1.38 | 1.27 |
| 78 | 3.31 | F 45% | 0.55 | 1.11 | 2.02 | 1.23 |
| 79 | 3.34 | F 34% | 1.82 | 1.04 | 1.67 | 1.51 |
| 80 | 3.40 | F 30% | 1.37 | 1.56 | 1.35 | 1.43 |
| 81 | 3.43 | K 39% | 2.59 | 1.71 | 1.86 | 2.06 |
| 82 | 3.46 | F 26% | 1.63 | 1.49 | 1.90 | 1.67 |
| 83 | 3.51 | F 41% | 1.93 | 1.61 | 1.71 | 1.75 |
| 84 | 3.55 | F 41% | 1.26 | 0.99 | 1.39 | 1.21 |
| 85 | 3.65 | K 37% | 1.78 | 1.54 | 2.08 | 1.80 |
| 86 | 3.73 | F 41% | 1.23 | 1.69 | 1.27 | 1.40 |
| 87 | 3.76 | F 27% | 0.85 | 1.47 | 1.70 | 1.34 |
| 88 | 3.79 | F 44% | 1.31 | 0.97 | 1.66 | 1.31 |
| 89 | 3.80 | F 50% | 1.42 | 1.46 | 1.81 | 1.56 |
| 90 | 3.87 | F 47% | 1.48 | 1.30 | 1.55 | 1.44 |
| 91 | 3.88 | F 58% | 1.02 | 1.04 | 1.57 | 1.21 |
| 92 | 3.91 | F 40% | 1.54 | 1.16 | 1.30 | 1.33 |
| 93 | 3.96 | F 43% | 0.96 | 1.59 | 1.95 | 1.50 |
| 94 | 4.01 | F 45% | 0.99 | 1.18 | 1.92 | 1.36 |
| 95 | 4.06 | F 55% | 1.75 | 1.86 | 2.09 | 1.90 |
| 96 | 4.08 | F 54% | 1.10 | 1.07 | 1.56 | 1.24 |
| 97 | 4.11 | F 45% | 1.61 | 1.38 | 1.65 | 1.55 |
| 98 | 4.15 | F 39% | 1.65 | 1.88 | 1.65 | 1.73 |
| 99 | 4.20 | F 60% | 1.84 | 1.58 | 0.98 | 1.47 |
| 100 | 4.23 | F 57% | 1.59 | 1.46 | 1.19 | 1.41 |
| 101 | 4.27 | F 43% | 1.03 | 2.04 | 1.73 | 1.60 |
| 102 | 4.31 | F 64% | 1.06 | 1.33 | 2.13 | 1.51 |
| 103 | 4.41 | F 33% | 1.38 | 1.40 | 1.55 | 1.44 |
| 104 | 4.42 | F 73% | 0.88 | 1.61 | 1.84 | 1.44 |
| 105 | 4.47 | F 39% | 1.22 | 1.42 | 1.51 | 1.38 |
| 106 | 4.52 | F 62% | 1.31 | 1.18 | 1.45 | 1.31 |
| 107 | 4.54 | F 60% | 1.39 | 1.44 | 1.55 | 1.46 |
| 108 | 4.58 | F 41% | 1.13 | 1.21 | 1.07 | 1.14 |
| 109 | 4.66 | F 68% | 1.00 | 1.28 | 1.25 | 1.18 |
| 110 | 4.67 | F 62% | 1.45 | 1.69 | 1.68 | 1.61 |
| 111 | 4.75 | F 67% | 1.38 | 0.95 | 1.33 | 1.22 |
| 112 | 4.79 | F 61% | 1.35 | 1.48 | 1.68 | 1.50 |
| 113 | 4.89 | F 47% | 1.45 | 0.99 | 1.02 | 1.15 |
| 114 | 4.94 | F 52% | 1.53 | 0.63 | 1.47 | 1.21 |
| 115 | 4.97 | F 57% | 1.84 | 1.17 | 1.46 | 1.49 |
| 116 | 4.99 | F 41% | 1.43 | 1.05 | 0.87 | 1.12 |
| 117 | 5.04 | F 69% | 1.79 | 1.22 | 1.29 | 1.43 |
| 118 | 5.12 | F 80% | 1.28 | 0.94 | 0.94 | 1.06 |
| 119 | 5.17 | F 64% | 1.20 | 0.67 | 0.96 | 0.94 |
| 120 | 5.23 | F 56% | 1.10 | 0.93 | 1.10 | 1.04 |
| 121 | 5.25 | F 72% | 1.21 | 1.17 | 1.23 | 1.20 |
| 122 | 5.32 | F 66% | 1.16 | 1.14 | 1.23 | 1.18 |
| 123 | 5.35 | F 48% | 1.30 | 1.00 | 0.92 | 1.07 |
| 124 | 5.43 | F 43% | 1.60 | 1.16 | 1.07 | 1.28 |
| 125 | 5.46 | F 39% | 1.40 | 0.90 | 0.83 | 1.04 |
| 126 | 5.53 | F 74% | 1.22 | 1.06 | 1.49 | 1.25 |
| 127 | 5.59 | F 71% | 1.11 | 1.28 | 1.52 | 1.30 |
| 128 | 5.60 | F 66% | 1.17 | 0.86 | 1.17 | 1.07 |
| 129 | 5.68 | F 78% | 0.80 | 0.91 | 0.92 | 0.88 |
| 130 | 5.71 | F 83% | 1.17 | 0.91 | 1.46 | 1.18 |
| 131 | 5.80 | F 81% | 1.02 | 1.66 | 1.17 | 1.29 |
| 132 | 5.82 | F 82% | 1.04 | 1.15 | 1.13 | 1.11 |
| 133 | 5.84 | F 86% | 0.58 | 0.92 | 1.38 | 0.96 |
| 134 | 5.89 | F 82% | 1.36 | 1.27 | 0.96 | 1.20 |
| 135 | 6.13 | F 80% | 2.21 | 1.61 | 0.94 | 1.59 |
| 136 | 6.15 | F 76% | 2.68 | 2.41 | 1.07 | 2.05 |
| 137 | 6.22 | F 75% | 1.95 | 1.35 | 1.30 | 1.53 |
| 138 | 6.28 | F 84% | 1.01 | 1.00 | 1.15 | 1.05 |
| 139 | 6.33 | F 85% | 1.05 | 1.34 | 1.26 | 1.21 |
| 140 | 6.35 | F 90% | 2.07 | 1.15 | 0.89 | 1.37 |
| 141 | 6.42 | F 89% | 0.93 | 1.16 | 1.53 | 1.21 |
| 142 | 6.56 | F 90% | 1.00 | 1.26 | 1.19 | 1.15 |
| 143 | 6.62 | F 85% | 1.70 | 0.96 | 0.70 | 1.12 |
| 144 | 6.67 | F 91% | 0.85 | 1.48 | 1.20 | 1.18 |
| 145 | 6.78 | F 94% | 1.03 | 0.77 | 1.18 | 0.99 |
| 146 | 6.91 | F 94% | 1.88 | 0.91 | 0.63 | 1.14 |
| 147 | 7.01 | F 95% | 0.48 | 0.39 | 0.92 | 0.60 |
| 148 | 7.03 | F 86% | 0.88 | 0.84 | 1.05 | 0.92 |
| 149 | 7.13 | F 88% | 0.15 | 0.75 | 1.08 | 0.66 |
| 150 | 7.15 | F 87% | 1.04 | 1.72 | 0.96 | 1.24 |
| 151 | 7.25 | F 92% | 1.15 | 1.08 | 0.81 | 1.01 |
| 152 | 7.32 | F 93% | 1.43 | 1.20 | 0.84 | 1.16 |
| 153 | 7.39 | F 91% | 0.62 | 1.26 | 0.86 | 0.91 |
| 154 | 7.43 | F 86% | 1.29 | 0.99 | 0.78 | 1.02 |
| 155 | 7.51 | F 93% | 0.54 | 1.25 | 0.61 | 0.80 |
| 156 | 7.66 | F 92% | 0.90 | 1.70 | 0.96 | 1.18 |
| 157 | 7.74 | F 83% | 0.93 | 1.49 | 0.62 | 1.01 |
| 158 | 7.80 | F 93% | 0.73 | 1.18 | 0.67 | 0.86 |
| 159 | 8.11 | F 84% | 0.95 | 1.23 | 0.78 | 0.99 |
| 160 | 8.13 | F 89% | 0.74 | 1.11 | 0.92 | 0.92 |
| 161 | 8.31 | F 77% | 0.43 | 1.71 | 0.93 | 1.02 |
| 162 | 8.48 | F 93% | 1.26 | 1.70 | 0.72 | 1.23 |
| 163 | 8.64 | F 94% | −0.28 | 1.24 | 1.25 | 0.74 |
| 164 | 8.78 | F 98% | 1.11 | 0.50 | 1.09 | 0.90 |
| 165 | 8.92 | F 96% | 0.99 | 0.92 | 1.17 | 1.03 |
| 166 | 9.01 | F 92% | 0.77 | 1.00 | 0.93 | 0.90 |
| 167 | 9.17 | F 92% | 0.65 | 0.97 | 0.91 | 0.84 |
| 168 | 9.21 | F 92% | 0.25 | 0.82 | 1.00 | 0.69 |
| 169 | 9.30 | F 93% | 0.70 | 0.80 | 1.02 | 0.84 |
| 170 | 9.47 | F 92% | 1.02 | −0.06 | 0.78 | 0.58 |
| 171 | 9.61 | F 98% | 0.86 | 0.71 | 1.00 | 0.86 |
| 172 | 9.66 | F 95% | 1.23 | 0.43 | 0.75 | 0.80 |
| 173 | 10.11 | F 95% | 1.05 | 0.82 | 1.02 | 0.96 |
| 174 | 10.17 | F 94% | 0.69 | 0.96 | 0.81 | 0.82 |
| 175 | 10.26 | F 94% | 0.87 | 0.81 | 0.86 | 0.84 |
| 176 | 10.46 | F 93% | 0.59 | 0.27 | 0.98 | 0.62 |
| 177 | 10.63 | F 93% | 0.39 | 0.82 | 0.91 | 0.71 |
| 178 | 10.64 | F 92% | 0.98 | 0.93 | 0.72 | 0.88 |
| 179 | 10.77 | F 93% | 0.70 | 1.00 | 0.75 | 0.82 |
| 180 | 10.83 | F 93% | 0.57 | 1.04 | 1.04 | 0.88 |
| 181 | 10.97 | F 92% | 0.46 | 1.08 | 0.95 | 0.83 |
| 182 | 11.09 | F 92% | 0.55 | 0.90 | 1.04 | 0.83 |
| 183 | 11.41 | F 91% | 0.93 | 0.33 | 0.90 | 0.72 |
| 184 | 11.54 | F 90% | 0.79 | 0.67 | 0.94 | 0.80 |
| 185 | 11.96 | F 91% | 0.73 | 0.65 | 0.81 | 0.73 |
| 186 | 12.08 | F 91% | 0.97 | 0.60 | 0.71 | 0.76 |
| 187 | 12.41 | F 91% | 0.87 | 0.58 | 0.71 | 0.72 |
| 188 | 12.93 | F 91% | 0.62 | 0.48 | 0.86 | 0.65 |
| 189 | 13.17 | F 88% | 0.47 | 0.26 | 0.62 | 0.45 |
| 190 | 13.99 | F 89% | 0.62 | 0.98 | 0.62 | 0.74 |
| 191 | 14.20 | F 99% | 0.54 | 0.35 | 0.59 | 0.49 |
| 192 | 14.58 | F 98% | 0.59 | 0.61 | 0.65 | 0.62 |

Over the whole mesh, with the branches numbered by frequency at each wave vector:

| Branch | Range (THz) | Mean γ | Its standard deviation | Heat capacity at 300 K (k) | Mostly |
| --- | --- | --- | --- | --- | --- |
| 1 | 0.14 to 0.59 | 1.38 | 0.84 | 1.000 | Au 31% |
| 2 | 0.16 to 0.74 | 1.43 | 0.59 | 0.999 | Hg 29% |
| 3 | 0.30 to 0.77 | 0.98 | 0.70 | 0.999 | Hg 28% |
| 4 | 0.54 to 0.81 | 1.04 | 0.65 | 0.999 | Hg 28% |
| 5 | 0.59 to 0.84 | 1.10 | 0.53 | 0.999 | Hg 27% |
| 6 | 0.67 to 0.88 | 1.18 | 0.46 | 0.999 | Hg 28% |
| 7 | 0.78 to 0.91 | 1.13 | 0.47 | 0.998 | Hg 29% |
| 8 | 0.84 to 0.96 | 1.15 | 0.49 | 0.998 | Hg 27% |
| 9 | 0.89 to 0.98 | 1.08 | 0.44 | 0.998 | Tl 26% |
| 10 | 0.91 to 1.03 | 0.99 | 0.46 | 0.998 | Hg 26% |
| 11 | 0.97 to 1.06 | 0.93 | 0.43 | 0.998 | Hg 26% |
| 12 | 1.00 to 1.09 | 0.89 | 0.35 | 0.998 | Hg 28% |
| 13 | 1.04 to 1.11 | 1.00 | 0.39 | 0.998 | Hg 27% |
| 14 | 1.07 to 1.14 | 0.84 | 0.32 | 0.997 | Hg 27% |
| 15 | 1.11 to 1.21 | 0.83 | 0.37 | 0.997 | Tl 27% |
| 16 | 1.16 to 1.23 | 0.91 | 0.34 | 0.997 | Tl 31% |
| 17 | 1.18 to 1.27 | 1.06 | 0.30 | 0.997 | Tl 28% |
| 18 | 1.22 to 1.30 | 0.97 | 0.35 | 0.997 | Tl 29% |
| 19 | 1.25 to 1.33 | 0.97 | 0.27 | 0.996 | Tl 29% |
| 20 | 1.29 to 1.37 | 1.06 | 0.24 | 0.996 | Hg 31% |
| 21 | 1.31 to 1.39 | 1.07 | 0.21 | 0.996 | Hg 32% |
| 22 | 1.34 to 1.42 | 0.98 | 0.23 | 0.996 | Hg 32% |
| 23 | 1.37 to 1.46 | 1.12 | 0.25 | 0.996 | Hg 31% |
| 24 | 1.41 to 1.49 | 1.19 | 0.28 | 0.996 | Hg 28% |
| 25 | 1.45 to 1.50 | 1.25 | 0.25 | 0.995 | Hg 27% |
| 26 | 1.48 to 1.54 | 1.21 | 0.25 | 0.995 | Hg 27% |
| 27 | 1.51 to 1.57 | 1.20 | 0.17 | 0.995 | Hg 28% |
| 28 | 1.54 to 1.60 | 1.35 | 0.25 | 0.995 | Hg 29% |
| 29 | 1.56 to 1.63 | 1.40 | 0.31 | 0.995 | Hg 26% |
| 30 | 1.60 to 1.67 | 1.38 | 0.31 | 0.994 | Hg 26% |
| 31 | 1.63 to 1.69 | 1.36 | 0.37 | 0.994 | Hg 29% |
| 32 | 1.65 to 1.73 | 1.30 | 0.25 | 0.994 | Hg 27% |
| 33 | 1.69 to 1.75 | 1.30 | 0.27 | 0.994 | Hg 25% |
| 34 | 1.72 to 1.78 | 1.34 | 0.30 | 0.993 | Hg 24% |
| 35 | 1.75 to 1.82 | 1.31 | 0.23 | 0.993 | Hg 25% |
| 36 | 1.78 to 1.84 | 1.35 | 0.25 | 0.993 | Hg 25% |
| 37 | 1.80 to 1.88 | 1.38 | 0.23 | 0.993 | Hg 24% |
| 38 | 1.84 to 1.90 | 1.32 | 0.21 | 0.993 | Hg 23% |
| 39 | 1.87 to 1.92 | 1.27 | 0.20 | 0.992 | Au 23% |
| 40 | 1.90 to 1.97 | 1.35 | 0.20 | 0.992 | Au 22% |
| 41 | 1.92 to 1.99 | 1.35 | 0.23 | 0.992 | Au 23% |
| 42 | 1.96 to 2.02 | 1.40 | 0.20 | 0.992 | Au 22% |
| 43 | 1.98 to 2.04 | 1.43 | 0.16 | 0.991 | Au 21% |
| 44 | 2.02 to 2.07 | 1.43 | 0.22 | 0.991 | Rb 23% |
| 45 | 2.06 to 2.11 | 1.47 | 0.22 | 0.991 | Rb 24% |
| 46 | 2.08 to 2.15 | 1.46 | 0.17 | 0.991 | Rb 24% |
| 47 | 2.09 to 2.21 | 1.49 | 0.22 | 0.990 | Rb 26% |
| 48 | 2.14 to 2.24 | 1.44 | 0.22 | 0.990 | Rb 27% |
| 49 | 2.16 to 2.27 | 1.43 | 0.15 | 0.990 | Rb 29% |
| 50 | 2.23 to 2.30 | 1.47 | 0.18 | 0.989 | Rb 30% |
| 51 | 2.25 to 2.34 | 1.53 | 0.20 | 0.989 | Rb 32% |
| 52 | 2.29 to 2.36 | 1.52 | 0.23 | 0.989 | Rb 31% |
| 53 | 2.32 to 2.38 | 1.64 | 0.21 | 0.988 | Rb 32% |
| 54 | 2.35 to 2.42 | 1.63 | 0.22 | 0.988 | Rb 33% |
| 55 | 2.38 to 2.46 | 1.64 | 0.22 | 0.988 | Rb 32% |
| 56 | 2.41 to 2.48 | 1.57 | 0.17 | 0.987 | Rb 33% |
| 57 | 2.44 to 2.52 | 1.55 | 0.19 | 0.987 | Rb 27% |
| 58 | 2.46 to 2.56 | 1.60 | 0.16 | 0.987 | Rb 28% |
| 59 | 2.52 to 2.61 | 1.65 | 0.17 | 0.986 | Rb 27% |
| 60 | 2.54 to 2.64 | 1.62 | 0.17 | 0.986 | Rb 25% |
| 61 | 2.58 to 2.67 | 1.63 | 0.18 | 0.985 | Rb 24% |
| 62 | 2.62 to 2.71 | 1.60 | 0.20 | 0.985 | Rb 28% |
| 63 | 2.66 to 2.75 | 1.47 | 0.17 | 0.985 | Rb 25% |
| 64 | 2.70 to 2.79 | 1.48 | 0.17 | 0.984 | Rb 24% |
| 65 | 2.75 to 2.82 | 1.34 | 0.19 | 0.984 | Rb 22% |
| 66 | 2.79 to 2.85 | 1.39 | 0.18 | 0.983 | Rb 23% |
| 67 | 2.83 to 2.89 | 1.46 | 0.16 | 0.983 | F 23% |
| 68 | 2.87 to 2.96 | 1.39 | 0.15 | 0.982 | F 25% |
| 69 | 2.91 to 2.99 | 1.28 | 0.19 | 0.982 | Au 21% |
| 70 | 2.95 to 3.02 | 1.39 | 0.16 | 0.981 | F 22% |
| 71 | 2.99 to 3.09 | 1.36 | 0.17 | 0.981 | F 23% |
| 72 | 3.03 to 3.12 | 1.33 | 0.15 | 0.980 | F 27% |
| 73 | 3.08 to 3.16 | 1.25 | 0.12 | 0.980 | F 27% |
| 74 | 3.12 to 3.18 | 1.26 | 0.13 | 0.979 | F 32% |
| 75 | 3.17 to 3.24 | 1.28 | 0.14 | 0.978 | F 31% |
| 76 | 3.20 to 3.27 | 1.30 | 0.17 | 0.978 | F 33% |
| 77 | 3.25 to 3.31 | 1.37 | 0.10 | 0.977 | F 35% |
| 78 | 3.29 to 3.37 | 1.34 | 0.15 | 0.977 | F 35% |
| 79 | 3.32 to 3.41 | 1.41 | 0.14 | 0.976 | F 35% |
| 80 | 3.37 to 3.45 | 1.43 | 0.21 | 0.976 | F 36% |
| 81 | 3.41 to 3.48 | 1.48 | 0.23 | 0.975 | F 34% |
| 82 | 3.45 to 3.51 | 1.50 | 0.17 | 0.975 | F 37% |
| 83 | 3.50 to 3.57 | 1.65 | 0.16 | 0.974 | F 40% |
| 84 | 3.55 to 3.62 | 1.58 | 0.21 | 0.973 | F 34% |
| 85 | 3.58 to 3.66 | 1.67 | 0.17 | 0.972 | F 32% |
| 86 | 3.62 to 3.72 | 1.51 | 0.13 | 0.972 | F 35% |
| 87 | 3.67 to 3.76 | 1.51 | 0.12 | 0.971 | F 36% |
| 88 | 3.74 to 3.80 | 1.47 | 0.12 | 0.970 | F 41% |
| 89 | 3.78 to 3.84 | 1.41 | 0.11 | 0.970 | F 40% |
| 90 | 3.81 to 3.87 | 1.40 | 0.11 | 0.969 | F 46% |
| 91 | 3.84 to 3.90 | 1.51 | 0.12 | 0.969 | F 47% |
| 92 | 3.88 to 3.95 | 1.50 | 0.21 | 0.968 | F 48% |
| 93 | 3.92 to 3.99 | 1.52 | 0.20 | 0.967 | F 45% |
| 94 | 3.97 to 4.04 | 1.63 | 0.18 | 0.967 | F 51% |
| 95 | 4.00 to 4.07 | 1.61 | 0.21 | 0.966 | F 50% |
| 96 | 4.01 to 4.12 | 1.61 | 0.15 | 0.965 | F 48% |
| 97 | 4.07 to 4.14 | 1.54 | 0.17 | 0.965 | F 47% |
| 98 | 4.12 to 4.17 | 1.62 | 0.14 | 0.964 | F 47% |
| 99 | 4.15 to 4.24 | 1.46 | 0.11 | 0.963 | F 46% |
| 100 | 4.21 to 4.29 | 1.47 | 0.13 | 0.962 | F 51% |
| 101 | 4.25 to 4.32 | 1.47 | 0.10 | 0.962 | F 50% |
| 102 | 4.31 to 4.37 | 1.49 | 0.11 | 0.961 | F 55% |
| 103 | 4.34 to 4.42 | 1.48 | 0.12 | 0.960 | F 55% |
| 104 | 4.38 to 4.46 | 1.42 | 0.12 | 0.959 | F 53% |
| 105 | 4.42 to 4.48 | 1.50 | 0.16 | 0.959 | F 51% |
| 106 | 4.46 to 4.53 | 1.43 | 0.13 | 0.958 | F 46% |
| 107 | 4.50 to 4.59 | 1.49 | 0.16 | 0.957 | F 48% |
| 108 | 4.56 to 4.62 | 1.35 | 0.12 | 0.956 | F 48% |
| 109 | 4.62 to 4.70 | 1.43 | 0.15 | 0.955 | F 59% |
| 110 | 4.66 to 4.76 | 1.44 | 0.13 | 0.954 | F 61% |
| 111 | 4.74 to 4.79 | 1.40 | 0.14 | 0.953 | F 66% |
| 112 | 4.78 to 4.84 | 1.38 | 0.17 | 0.952 | F 62% |
| 113 | 4.83 to 4.89 | 1.27 | 0.11 | 0.951 | F 59% |
| 114 | 4.87 to 4.95 | 1.27 | 0.16 | 0.950 | F 56% |
| 115 | 4.91 to 4.98 | 1.45 | 0.27 | 0.950 | F 56% |
| 116 | 4.95 to 5.04 | 1.22 | 0.19 | 0.949 | F 55% |
| 117 | 5.04 to 5.13 | 1.27 | 0.14 | 0.947 | F 65% |
| 118 | 5.11 to 5.18 | 1.20 | 0.18 | 0.945 | F 66% |
| 119 | 5.13 to 5.22 | 1.12 | 0.11 | 0.945 | F 69% |
| 120 | 5.22 to 5.28 | 1.19 | 0.10 | 0.943 | F 58% |
| 121 | 5.26 to 5.32 | 1.16 | 0.09 | 0.942 | F 58% |
| 122 | 5.30 to 5.36 | 1.16 | 0.09 | 0.942 | F 55% |
| 123 | 5.34 to 5.40 | 1.12 | 0.09 | 0.941 | F 55% |
| 124 | 5.38 to 5.45 | 1.13 | 0.09 | 0.940 | F 49% |
| 125 | 5.43 to 5.52 | 1.14 | 0.10 | 0.938 | F 61% |
| 126 | 5.49 to 5.56 | 1.13 | 0.14 | 0.937 | F 70% |
| 127 | 5.55 to 5.60 | 1.15 | 0.12 | 0.936 | F 72% |
| 128 | 5.58 to 5.63 | 1.04 | 0.09 | 0.936 | F 75% |
| 129 | 5.61 to 5.69 | 1.00 | 0.09 | 0.934 | F 77% |
| 130 | 5.68 to 5.75 | 1.07 | 0.11 | 0.933 | F 79% |
| 131 | 5.74 to 5.80 | 1.18 | 0.10 | 0.932 | F 78% |
| 132 | 5.79 to 5.86 | 1.15 | 0.11 | 0.931 | F 82% |
| 133 | 5.83 to 5.91 | 1.20 | 0.12 | 0.930 | F 84% |
| 134 | 5.90 to 6.00 | 1.23 | 0.12 | 0.928 | F 85% |
| 135 | 5.97 to 6.12 | 1.46 | 0.25 | 0.926 | F 82% |
| 136 | 6.10 to 6.20 | 1.41 | 0.25 | 0.923 | F 83% |
| 137 | 6.21 to 6.26 | 1.34 | 0.11 | 0.921 | F 83% |
| 138 | 6.25 to 6.31 | 1.27 | 0.14 | 0.920 | F 85% |
| 139 | 6.29 to 6.37 | 1.20 | 0.12 | 0.919 | F 86% |
| 140 | 6.35 to 6.43 | 1.33 | 0.10 | 0.917 | F 87% |
| 141 | 6.42 to 6.51 | 1.21 | 0.08 | 0.915 | F 88% |
| 142 | 6.50 to 6.62 | 1.12 | 0.09 | 0.913 | F 87% |
| 143 | 6.59 to 6.67 | 1.04 | 0.05 | 0.911 | F 88% |
| 144 | 6.67 to 6.74 | 1.03 | 0.09 | 0.909 | F 91% |
| 145 | 6.73 to 6.82 | 0.92 | 0.06 | 0.907 | F 91% |
| 146 | 6.86 to 6.95 | 1.05 | 0.09 | 0.904 | F 91% |
| 147 | 6.96 to 7.04 | 0.96 | 0.10 | 0.902 | F 88% |
| 148 | 7.00 to 7.11 | 0.93 | 0.16 | 0.900 | F 90% |
| 149 | 7.07 to 7.16 | 0.96 | 0.11 | 0.898 | F 88% |
| 150 | 7.14 to 7.25 | 0.90 | 0.14 | 0.897 | F 90% |
| 151 | 7.19 to 7.31 | 0.99 | 0.09 | 0.895 | F 90% |
| 152 | 7.27 to 7.37 | 1.00 | 0.13 | 0.893 | F 90% |
| 153 | 7.36 to 7.51 | 1.01 | 0.11 | 0.891 | F 90% |
| 154 | 7.43 to 7.56 | 1.19 | 0.16 | 0.888 | F 90% |
| 155 | 7.51 to 7.64 | 0.93 | 0.12 | 0.886 | F 91% |
| 156 | 7.64 to 7.71 | 0.83 | 0.14 | 0.884 | F 92% |
| 157 | 7.74 to 7.82 | 0.99 | 0.07 | 0.881 | F 88% |
| 158 | 7.78 to 8.01 | 1.05 | 0.16 | 0.878 | F 88% |
| 159 | 8.02 to 8.13 | 0.83 | 0.16 | 0.872 | F 87% |
| 160 | 8.14 to 8.26 | 1.02 | 0.15 | 0.868 | F 88% |
| 161 | 8.25 to 8.45 | 1.07 | 0.05 | 0.864 | F 73% |
| 162 | 8.49 to 8.54 | 1.14 | 0.16 | 0.859 | F 93% |
| 163 | 8.57 to 8.66 | 0.86 | 0.15 | 0.856 | F 93% |
| 164 | 8.79 to 8.91 | 0.88 | 0.03 | 0.848 | F 95% |
| 165 | 8.89 to 9.01 | 0.91 | 0.07 | 0.845 | F 94% |
| 166 | 9.00 to 9.12 | 0.88 | 0.04 | 0.842 | F 94% |
| 167 | 9.09 to 9.19 | 0.86 | 0.04 | 0.839 | F 93% |
| 168 | 9.18 to 9.32 | 0.77 | 0.04 | 0.836 | F 93% |
| 169 | 9.27 to 9.40 | 0.83 | 0.04 | 0.833 | F 94% |
| 170 | 9.44 to 9.63 | 0.68 | 0.06 | 0.827 | F 93% |
| 171 | 9.61 to 9.74 | 0.75 | 0.08 | 0.822 | F 96% |
| 172 | 9.67 to 9.89 | 0.81 | 0.03 | 0.819 | F 96% |
| 173 | 10.03 to 10.13 | 0.97 | 0.03 | 0.809 | F 95% |
| 174 | 10.18 to 10.25 | 0.86 | 0.05 | 0.805 | F 94% |
| 175 | 10.27 to 10.34 | 0.78 | 0.07 | 0.801 | F 94% |
| 176 | 10.42 to 10.49 | 0.50 | 0.08 | 0.796 | F 94% |
| 177 | 10.52 to 10.62 | 0.72 | 0.06 | 0.792 | F 93% |
| 178 | 10.60 to 10.66 | 0.83 | 0.07 | 0.790 | F 92% |
| 179 | 10.73 to 10.79 | 0.97 | 0.08 | 0.786 | F 93% |
| 180 | 10.79 to 10.91 | 0.85 | 0.03 | 0.783 | F 93% |
| 181 | 10.88 to 11.01 | 0.82 | 0.03 | 0.779 | F 93% |
| 182 | 10.94 to 11.19 | 0.81 | 0.03 | 0.774 | F 92% |
| 183 | 11.28 to 11.47 | 0.78 | 0.05 | 0.765 | F 90% |
| 184 | 11.37 to 11.55 | 0.75 | 0.06 | 0.762 | F 91% |
| 185 | 11.52 to 11.99 | 0.76 | 0.03 | 0.752 | F 91% |
| 186 | 12.08 to 12.15 | 0.79 | 0.04 | 0.738 | F 92% |
| 187 | 12.17 to 12.40 | 0.70 | 0.03 | 0.733 | F 90% |
| 188 | 12.58 to 12.91 | 0.72 | 0.03 | 0.717 | F 91% |
| 189 | 13.17 to 13.38 | 0.42 | 0.01 | 0.696 | F 88% |
| 190 | 13.90 to 14.03 | 0.74 | 0.01 | 0.671 | F 89% |
| 191 | 14.20 to 14.26 | 0.50 | 0.00 | 0.661 | F 99% |
| 192 | 14.57 to 14.59 | 0.62 | 0.00 | 0.648 | F 98% |

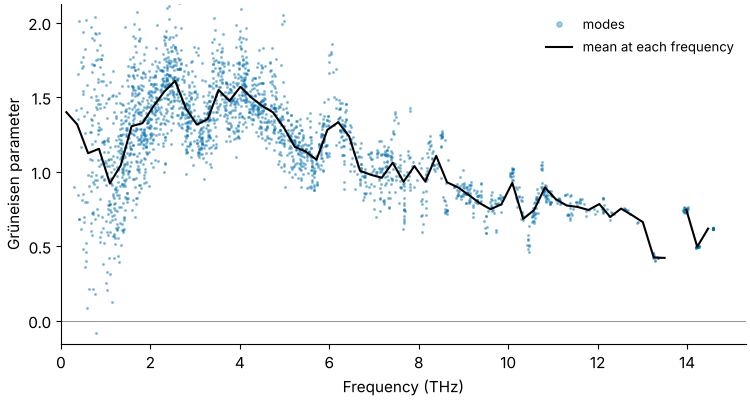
The volume Grüneisen parameters of 2,500 modes of S82 picked at random from the mesh, of which 10 lie outside the plot. A positive one softens as the crystal swells. Modes with a negative one hold 0.1% of the heat capacity at 300 K.

#### Expansion to first order

Warming at a fixed cell builds up a thermal pressure, positive in compression, whose slope with temperature is Σ c·γᵢ/V over the modes, where c is a mode's heat capacity. Letting the cell yield turns that into α = S·Σ c·γ/V. At 300 K, Cv = 2.8023 k per atom and V = 18.791 Å³ per atom, so Cv/V = 2.0590 MPa/K.

| Direction | γ, weighted by heat capacity | Thermal pressure's slope (MPa/K) | α (10⁻⁶/K) |
| --- | --- | --- | --- |
| xx | 1.197 | 2.465 | 20.08 |
| yy | 1.130 | 2.326 | 19.58 |
| zz | 1.341 | 2.762 | 32.12 |
| yz | −0.017 | −0.034 | −3.41 |
| xz | 0.073 | 0.150 | 18.32 |
| xy | 0.042 | 0.086 | 14.00 |

The first three add up to a volume coefficient of 71.8×10⁻⁶/K, and the shears are engineering strains. The tensor's principal values are 10.0, 24.5, 37.3×10⁻⁶/K. Zero-point motion alone swells the static cell by 0.79% in volume. The heat capacity at constant pressure adds T·V·α·C·α, which is 0.0767 k per atom at 300 K.

| T (K) | γ = αBV/Cv | α along a (10⁻⁶/K) | along b | along c | α volume | Volume over the static one (%) | Cp (J/(K mol of atoms)) |
| --- | --- | --- | --- | --- | --- | --- | --- |
| 30 | 1.273 | 3.66 | 2.33 | 8.72 | 17.35 | 0.809 | 5.430 |
| 40 | 1.302 | 5.90 | 4.17 | 11.77 | 25.04 | 0.831 | 7.669 |
| 50 | 1.313 | 7.95 | 5.90 | 14.39 | 31.83 | 0.859 | 9.670 |
| 75 | 1.309 | 11.97 | 9.52 | 19.24 | 44.75 | 0.956 | 13.674 |
| 100 | 1.291 | 14.60 | 12.15 | 22.43 | 53.26 | 1.079 | 16.536 |
| 125 | 1.275 | 16.32 | 13.97 | 24.60 | 58.94 | 1.220 | 18.590 |
| 150 | 1.261 | 17.48 | 15.25 | 26.13 | 62.85 | 1.372 | 20.084 |
| 200 | 1.243 | 18.86 | 16.82 | 28.04 | 67.61 | 1.700 | 22.027 |
| 250 | 1.233 | 19.61 | 17.68 | 29.11 | 70.22 | 2.045 | 23.185 |
| 300 | 1.226 | 20.06 | 18.20 | 29.75 | 71.78 | 2.400 | 23.938 |
| 350 | 1.222 | 20.34 | 18.52 | 30.16 | 72.77 | 2.762 | 24.467 |
| 400 | 1.219 | 20.53 | 18.74 | 30.44 | 73.44 | 3.128 | 24.865 |
| 450 | 1.217 | 20.66 | 18.90 | 30.63 | 73.91 | 3.496 | 25.182 |
| 500 | 1.216 | 20.76 | 19.01 | 30.78 | 74.26 | 3.867 | 25.446 |
| 600 | 1.214 | 20.88 | 19.16 | 30.97 | 74.71 | 4.612 | 25.877 |
| 700 | 1.213 | 20.96 | 19.25 | 31.08 | 74.99 | 5.360 | 26.234 |

Under 30 K the mesh is too coarse for the few modes that count. By 800 K the strain from warming has passed 1.7% in the mean or 3% in one direction, and a theory of first order gives no value.

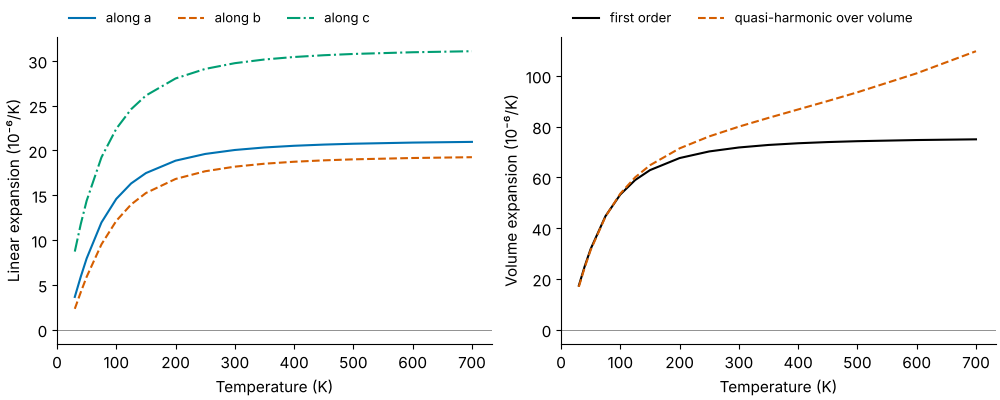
The coefficients of thermal expansion of S82, along the conventional cell's axes to first order (left) and of its volume (right). The first-order curves end before the strain from warming passes 1.7% in the mean or 3% in one direction. The quasi-harmonic curve ends where its least free energy leaves the volumes in the fit, or at 1,000 K.

#### The quasi-harmonic approximation over volume

At each of these volumes the cell's shape and the atoms were relaxed in the static potential, and the phonons were calculated again. Energies are in meV per atom, the static one being measured from the static minimum.

| Change (%) | Volume (Å³/atom) | Static energy | Static pressure (GPa) | Lowest mode (THz) | Mean (THz) | Phonons' free energy at 0 K | 300 K | 600 K | 900 K | In the fit |
| --- | --- | --- | --- | --- | --- | --- | --- | --- | --- | --- |
| −3.5 | 18.134 | 2.71 | 1.357 | 0.14 | 5.043 | 31.29 | −33.36 | −178.69 | −363.63 | yes |
| −2.0 | 18.415 | 0.86 | 0.750 | 0.13 | 4.962 | 30.78 | −34.78 | −181.40 | −367.66 | yes |
| −1.0 | 18.603 | 0.21 | 0.363 | 0.14 | 4.911 | 30.46 | −35.57 | −182.91 | −369.90 | yes |
| 0.0 | 18.791 | 0.00 | 0.000 | 0.14 | 4.858 | 30.14 | −36.52 | −184.73 | −372.61 | yes |
| 1.0 | 18.979 | 0.20 | −0.340 | 0.14 | 4.807 | 29.82 | −37.48 | −186.57 | −375.35 | yes |
| 2.0 | 19.167 | 0.79 | −0.655 | 0.14 | 4.756 | 29.50 | −38.56 | −188.65 | −378.45 | yes |
| 3.5 | 19.449 | 2.32 | −1.079 | 0.13 | 4.685 | 29.06 | −39.96 | −191.34 | −382.45 | yes |
| 5.0 | 19.731 | 4.54 | −1.417 | 0.12 | 4.624 | 28.69 | −41.30 | −193.94 | −386.33 | yes |
| 7.0 | 20.107 | 8.19 | −1.685 | 0.10 | 4.569 | 28.35 | −42.77 | −196.81 | −390.61 | yes |
| 9.5 | 20.576 | 12.82 | −1.745 | 0.09 | 4.560 | 28.29 | −42.89 | −197.04 | −390.95 | no |

Modes that are imaginary or under 0.1 THz are left out of the sums, and take their entropy with them. So the fit uses the longest run of volumes round the static one in which a real lowest mode keeps a third of its frequency, the share that is left out changes by under 0.05%, the cell relaxed, and the results lie on smooth curves.

The static energy is fitted by a third-order Birch–Murnaghan curve, which gives the calculated pressures within 0.09 GPa, and the phonons' free energy by a parabola, which misses it at 300 K by at most 0.130 meV per atom. Their sum F is least at the equilibrium volume. There B = V·∂²F/∂V², α = (∂s/∂V)/B with s the entropy, and Cp = Cv + T·V·B·α².

| T (K) | Volume (Å³/atom) | B (GPa) | α volume (10⁻⁶/K) | The same to first order | Cp (J/(K mol of atoms)) |
| --- | --- | --- | --- | --- | --- |
| 0 | 18.9252 | 34.2 | 0.0 | 0.0 | 0.000 |
| 50 | 18.9381 | 33.8 | 31.4 | 31.8 | 9.775 |
| 75 | 18.9563 | 33.4 | 44.6 | 44.7 | 13.782 |
| 100 | 18.9795 | 33.0 | 53.6 | 53.3 | 16.638 |
| 125 | 19.0066 | 32.5 | 60.0 | 58.9 | 18.684 |
| 150 | 19.0367 | 32.1 | 64.8 | 62.9 | 20.170 |
| 200 | 19.1018 | 31.1 | 71.4 | 67.6 | 22.101 |
| 250 | 19.1724 | 30.2 | 76.1 | 70.2 | 23.257 |
| 300 | 19.2474 | 29.3 | 80.0 | 71.8 | 24.017 |
| 350 | 19.3263 | 28.3 | 83.4 | 72.8 | 24.564 |
| 400 | 19.4087 | 27.3 | 86.8 | 73.4 | 24.990 |
| 450 | 19.4945 | 26.3 | 90.1 | 73.9 | 25.346 |
| 500 | 19.5843 | 25.3 | 93.5 | 74.3 | 25.660 |
| 600 | 19.7756 | 23.3 | 101.0 | 74.7 | 26.235 |
| 700 | 19.9848 | 21.3 | 109.7 | 75.0 | 26.802 |

By 800 K the least free energy has left the volumes in the fit, and no value is given.

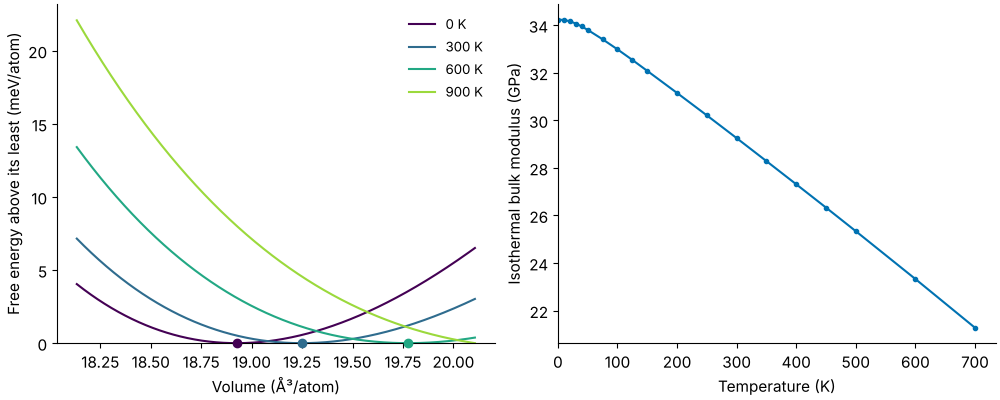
The fitted quasi-harmonic free energy of S82 against volume, each curve measured from its own lowest value, with a dot on each minimum that lies inside the range (left). The bulk modulus is the curvature at the minimum (right).

#### Error bars

The first-order calculation was repeated with a supercell of 960 atoms, a mesh of 8×4×4 and strains of ±1.0%. Its lowest mode is 0.17 THz. At 300 K the two runs give the following.

| Run | α along a (10⁻⁶/K) | along b | along c | α volume | γ = αBV/Cv | Static B (GPa) | Cp (J/(K mol of atoms)) | Entropy (J/(K mol of atoms)) |
| --- | --- | --- | --- | --- | --- | --- | --- | --- |
| Main | 20.06 | 18.20 | 29.75 | 71.78 | 1.23 | 35.17 | 23.94 | 38.45 |
| Repeated | 14.62 | 17.59 | 30.55 | 68.06 | 1.16 | 35.18 | 23.88 | 38.45 |

The fit over volume was repeated without an outer volume.

| Fit | B (GPa) | α volume (10⁻⁶/K) |
| --- | --- | --- |
| All volumes | 29.25 | 79.99 |
| Without the smallest | 30.27 | 77.89 |
| Without the largest | 28.81 | 85.55 |

| Value | Source | Arithmetic | Change |
| --- | --- | --- | --- |
| Volume expansion, first order (10⁻⁶/K) | supercell, mesh and strain | 68.06 − 71.78 | −3.72 |
| Volume expansion, first order (10⁻⁶/K) | the two theories | 79.99 − 71.78 | 8.21 |
| Volume expansion, quasi-harmonic over volume (10⁻⁶/K) | the two theories | 71.78 − 79.99 | −8.21 |
| Volume expansion, quasi-harmonic over volume (10⁻⁶/K) | the fit's range | 85.55 − 79.99 | 5.56 |
| Grüneisen parameter, αBV/Cv | supercell, mesh and strain | 1.16 − 1.23 | −0.07 |
| Grüneisen parameter, αBV/Cv | the two theories | 8.21 × 0.0171, which is BV/Cv in 10⁶ K | 0.14 |
| Cp (J/(K mol of atoms)) | supercell, mesh and strain | 23.88 − 23.94 | −0.06 |
| Cp (J/(K mol of atoms)) | the expansion's bar | 2 × 9.01/71.78 × 0.64, which is Cp − Cv | 0.16 |
| Vibrational entropy (J/(K mol of atoms)) | supercell, mesh and strain | 38.45 − 38.45 | 0.00 |
| Static bulk modulus (GPa) | supercell, mesh and strain | 35.18 − 35.17 | 0.01 |
| Bulk modulus, quasi-harmonic over volume (GPa) | the fit's range | 30.27 − 29.25 | 1.02 |

A value's bar is the root of the sum of the squares of its changes, and at least one in the last place that is printed.

### The polymorph's values

| At 300 K | Value | Error bar | The bar covers |
| --- | --- | --- | --- |
| Volume expansion, first order (10⁻⁶/K) | 71.8 | ±9.0 | supercell, mesh and strain; the two theories |
| Volume expansion, quasi-harmonic over volume (10⁻⁶/K) | 80.0 | ±9.9 | the two theories; the fit's range |
| Grüneisen parameter, αBV/Cv | 1.23 | ±0.16 | supercell, mesh and strain; the two theories |
| Cp (J/(K mol of atoms)) | 23.94 | ±0.17 | supercell, mesh and strain; the expansion's bar |
| Vibrational entropy (J/(K mol of atoms)) | 38.45 | ±0.01 | supercell, mesh and strain |
| Static bulk modulus (GPa) | 35.2 | ±0.1 | supercell, mesh and strain |
| Bulk modulus, quasi-harmonic over volume (GPa) | 29.3 | ±1.0 | the fit's range |
| Cp (J/(g K)) | 0.286 | ±0.002 | supercell, mesh and strain; the expansion's bar |
| Debye temperature of the hot limit, from the mean square frequency (K) | 363 | not calculated | nothing |

The linear expansion of S82 at 300 K, to first order and in 10⁻⁶/K, is:

| Run | Along a | Along b | Along c | Least principal value | Middle | Greatest |
| --- | --- | --- | --- | --- | --- | --- |
| Main | 20.1 | 18.2 | 29.7 | 10.0 | 24.5 | 37.3 |
| Repeated with other settings | 14.6 | 17.6 | 30.6 | 9.4 | 20.8 | 37.8 |

As a test, six supercells were drawn from the harmonic phonons' own distribution of displacements, with zero-point motion. This is the rms force that the harmonic constants miss in them, as a share of the whole, at the first of 100, 300 and 600 K where it passes 40%. The test's supercell is smaller than the phonons', and has harmonic constants of its own. A large share need not shift an element's mean frequency much.

| T (K) | All atoms of S82 | F | K | Rb | Au | Hg | Tl |
| --- | --- | --- | --- | --- | --- | --- | --- |
| 300 | 44% | 46% | 57% | 47% | 38% | 43% | 37% |

No bar covers anharmonicity beyond the quasi-harmonic level or the functional's error. In S82 44% of the rms force at 300 K isn't harmonic, so its values at that temperature and above are rough. No separate long-range electric term is added to the phonons, so the splitting of longitudinal from transverse optical modes is missing at Γ and rough near it. Values above room temperature assume that the phase survives. The electrons' heat capacity is left out.

The route over volume fits a parabola to the phonons' free energy and entropy. On the same volumes, other polynomials give:

| T (K) | Fit | Volume expansion (10⁻⁶/K) | Bulk modulus (GPa) |
| --- | --- | --- | --- |
| 600 | Parabola, as above | 101.0 | 23.3 |
| 600 | Cubic | 65.8 | 34.4 |
| 600 | Quartic | 58.6 | 39.2 |

So these quasi-harmonic values hang on the fit's order, which no bar covers. The higher orders also follow the noise more, so they don't replace the parabola's.

## Thermal conductivity of the lattice of polymorph S82

The phonons here are calculated in the learned interatomic potential that was used for the structure search.

Phonons carry heat in two ways. Each mode travels as a particle until it is scattered, which gives κ = Σ c·v·v·τ/V from its heat capacity c, group velocity v and lifetime τ. Where branches lie closer together than their widths, heat also passes between them like a wave. That second part, the coherence, comes from the terms of the Green–Kubo formula that join two different branches at one wave vector, each weighted by a Lorentzian of their difference in frequency with the sum of their widths. It is negligible in simple crystals, but its share grows with temperature, and it can dominate in large or soft cells. Both need the modes' widths, and so the cubic part of the energy.

### Polymorph S82

The structure (64 atoms in the primitive cell) is at rest in the potential, and its harmonic constants come from a supercell of 2368 atoms.

#### How anharmonic it is

Six supercells were drawn at each temperature from the harmonic phonons' own distribution of displacements, with zero-point motion and without modes under 0.3 THz. The measure is the rms of the force that the harmonic constants miss, over the rms of the whole force. The test's supercell is smaller than the phonons', and has harmonic constants of its own. Perturbation theory is taken here to be rough where that passes 0.4.

| T (K) | All atoms | F | K | Rb | Au | Hg | Tl |
| --- | --- | --- | --- | --- | --- | --- | --- |
| 100 | 0.257 | 0.257 | 0.303 | 0.296 | 0.231 | 0.281 | 0.232 |
| 300 | 0.437 | 0.457 | 0.571 | 0.470 | 0.377 | 0.432 | 0.373 |
| 600 | 0.771 | 0.729 | 0.855 | 0.708 | 0.834 | 0.618 | 0.802 |

#### Third-order force constants

Each atom of the primitive cell was moved by ±0.03 Å along each axis, together with each atom within 5.96 Å of it, in a supercell of 192 atoms. That took 108,864 supercells. From the force F on a third atom, Φ = −[F(+,+) − F(+,−) − F(−,+) + F(−,−)]/(4h²), where h is the step. The constants were kept for the 69,940 ordered sets of three atoms, the first in the primitive cell, that all lie within that range of one another. They should not depend on the order of the three, and averaging over the orders changed them by 1.18%. They should also sum to zero over any one atom, since moving the whole crystal costs nothing. The cut-off breaks that rule slightly, and restoring it changed them by 0.97%.

#### Widths

A mode decays into two others, or merges with one, at a rate given by the golden rule, and its width is that rate over 2π. The sum runs over a mesh of 72 wave vectors, of which 38 are distinct, with tetrahedra for the conservation of energy. Natural isotopes add a width that doesn't depend on temperature. Widths here are full widths in THz, and a lifetime is τ = 1/(2π × width). These are the optical modes at Γ. The rule fails for a mode that is wider than its frequency, and overstates the isotopes' width in a flat branch. No separate long-range electric term is added to the phonons, so the splitting of longitudinal from transverse optical modes is missing at Γ and rough near it.

| Mode | THz | Width at 100 K | 300 K | 600 K | From isotopes | Lifetime at 300 K (ps) |
| --- | --- | --- | --- | --- | --- | --- |
| 4 | 0.57 | 0.0347 | 0.1130 | 0.2283 | 0.0000 | 1.41 |
| 5 | 0.61 | 0.0658 | 0.2115 | 0.4263 | 0.0000 | 0.752 |
| 6 | 0.78 | 0.0337 | 0.1106 | 0.2236 | 0.0000 | 1.44 |
| 7 | 0.79 | 0.0259 | 0.0846 | 0.1708 | 0.0000 | 1.88 |
| 8 | 0.82 | 0.0184 | 0.0613 | 0.1240 | 0.0000 | 2.60 |
| 9 | 0.91 | 0.0313 | 0.1020 | 0.2060 | 0.0000 | 1.56 |
| 10 | 0.93 | 0.0762 | 0.2436 | 0.4907 | 0.0000 | 0.653 |
| 11 | 1.00 | 0.0385 | 0.1263 | 0.2552 | 0.0000 | 1.26 |
| 12 | 1.02 | 0.0324 | 0.1077 | 0.2181 | 0.0000 | 1.48 |
| 13 | 1.05 | 0.0310 | 0.1052 | 0.2138 | 0.0001 | 1.51 |
| 14 | 1.08 | 0.0333 | 0.1094 | 0.2212 | 0.0000 | 1.45 |
| 15 | 1.12 | 0.0367 | 0.1205 | 0.2437 | 0.0000 | 1.32 |
| 16 | 1.16 | 0.0526 | 0.1708 | 0.3450 | 0.0000 | 0.932 |
| 17 | 1.20 | 0.0448 | 0.1462 | 0.2951 | 0.0000 | 1.09 |
| 18 | 1.25 | 0.0389 | 0.1288 | 0.2607 | 0.0000 | 1.23 |
| 19 | 1.29 | 0.0572 | 0.1857 | 0.3749 | 0.0000 | 0.857 |
| 20 | 1.31 | 0.0552 | 0.1818 | 0.3676 | 0.0001 | 0.875 |
| 21 | 1.37 | 0.0656 | 0.2118 | 0.4272 | 0.0001 | 0.751 |
| 22 | 1.40 | 0.0420 | 0.1368 | 0.2762 | 0.0001 | 1.16 |
| 23 | 1.40 | 0.0489 | 0.1585 | 0.3199 | 0.0001 | 1.00 |
| 24 | 1.43 | 0.0557 | 0.1802 | 0.3636 | 0.0001 | 0.883 |
| 25 | 1.49 | 0.1113 | 0.3500 | 0.7039 | 0.0001 | 0.455 |
| 26 | 1.49 | 0.0574 | 0.1841 | 0.3711 | 0.0000 | 0.864 |
| 27 | 1.54 | 0.0444 | 0.1447 | 0.2923 | 0.0001 | 1.10 |
| 28 | 1.58 | 0.0604 | 0.1967 | 0.3972 | 0.0002 | 0.808 |
| 29 | 1.60 | 0.0902 | 0.2887 | 0.5816 | 0.0001 | 0.551 |
| 30 | 1.62 | 0.0616 | 0.2011 | 0.4064 | 0.0002 | 0.791 |
| 31 | 1.65 | 0.0698 | 0.2279 | 0.4602 | 0.0001 | 0.698 |
| 32 | 1.68 | 0.0556 | 0.1780 | 0.3588 | 0.0003 | 0.893 |
| 33 | 1.73 | 0.0829 | 0.2668 | 0.5380 | 0.0001 | 0.596 |
| 34 | 1.76 | 0.1155 | 0.3707 | 0.7470 | 0.0001 | 0.429 |
| 35 | 1.78 | 0.0479 | 0.1591 | 0.3221 | 0.0001 | 1.000 |
| 36 | 1.82 | 0.0744 | 0.2362 | 0.4757 | 0.0001 | 0.673 |
| 37 | 1.83 | 0.0972 | 0.3103 | 0.6255 | 0.0002 | 0.513 |
| 38 | 1.86 | 0.0698 | 0.2285 | 0.4618 | 0.0003 | 0.696 |
| 39 | 1.88 | 0.0739 | 0.2332 | 0.4691 | 0.0001 | 0.682 |
| 40 | 1.90 | 0.0675 | 0.2195 | 0.4431 | 0.0001 | 0.725 |
| 41 | 1.92 | 0.0786 | 0.2513 | 0.5066 | 0.0001 | 0.633 |
| 42 | 1.96 | 0.0736 | 0.2371 | 0.4784 | 0.0001 | 0.671 |
| 43 | 2.01 | 0.0697 | 0.2230 | 0.4495 | 0.0002 | 0.713 |
| 44 | 2.06 | 0.1490 | 0.4665 | 0.9377 | 0.0001 | 0.341 |
| 45 | 2.07 | 0.0719 | 0.2324 | 0.4691 | 0.0001 | 0.685 |
| 46 | 2.15 | 0.1103 | 0.3476 | 0.6993 | 0.0001 | 0.458 |
| 47 | 2.21 | 0.1388 | 0.4388 | 0.8833 | 0.0002 | 0.363 |
| 48 | 2.22 | 0.0909 | 0.2912 | 0.5868 | 0.0002 | 0.546 |
| 49 | 2.26 | 0.0876 | 0.2851 | 0.5757 | 0.0003 | 0.558 |
| 50 | 2.29 | 0.1021 | 0.3262 | 0.6572 | 0.0004 | 0.487 |
| 51 | 2.32 | 0.1040 | 0.3339 | 0.6732 | 0.0001 | 0.476 |
| 52 | 2.36 | 0.1287 | 0.4089 | 0.8234 | 0.0004 | 0.389 |
| 53 | 2.38 | 0.0960 | 0.3032 | 0.6102 | 0.0002 | 0.525 |
| 54 | 2.40 | 0.0831 | 0.2705 | 0.5463 | 0.0008 | 0.587 |
| 55 | 2.44 | 0.0855 | 0.2737 | 0.5518 | 0.0003 | 0.581 |
| 56 | 2.46 | 0.1121 | 0.3610 | 0.7288 | 0.0006 | 0.440 |
| 57 | 2.47 | 0.1221 | 0.3924 | 0.7915 | 0.0003 | 0.405 |
| 58 | 2.54 | 0.1026 | 0.3302 | 0.6660 | 0.0002 | 0.482 |
| 59 | 2.58 | 0.0913 | 0.2886 | 0.5810 | 0.0003 | 0.551 |
| 60 | 2.64 | 0.1008 | 0.3224 | 0.6497 | 0.0003 | 0.493 |
| 61 | 2.65 | 0.0997 | 0.3196 | 0.6443 | 0.0003 | 0.497 |
| 62 | 2.67 | 0.0945 | 0.3017 | 0.6078 | 0.0003 | 0.527 |
| 63 | 2.70 | 0.1351 | 0.4305 | 0.8673 | 0.0003 | 0.369 |
| 64 | 2.71 | 0.1305 | 0.4106 | 0.8261 | 0.0002 | 0.387 |
| 65 | 2.80 | 0.1258 | 0.3966 | 0.7980 | 0.0005 | 0.401 |
| 66 | 2.83 | 0.0876 | 0.2784 | 0.5609 | 0.0004 | 0.571 |
| 67 | 2.86 | 0.1513 | 0.4789 | 0.9642 | 0.0006 | 0.332 |
| 68 | 2.91 | 0.1249 | 0.3922 | 0.7891 | 0.0004 | 0.405 |
| 69 | 2.95 | 0.1038 | 0.3325 | 0.6704 | 0.0005 | 0.478 |
| 70 | 3.01 | 0.1139 | 0.3562 | 0.7162 | 0.0001 | 0.447 |
| 71 | 3.08 | 0.1030 | 0.3239 | 0.6519 | 0.0002 | 0.491 |
| 72 | 3.09 | 0.1115 | 0.3637 | 0.7349 | 0.0008 | 0.437 |
| 73 | 3.12 | 0.1120 | 0.3487 | 0.7010 | 0.0008 | 0.455 |
| 74 | 3.17 | 0.1977 | 0.6108 | 1.2267 | 0.0004 | 0.260 |
| 75 | 3.17 | 0.1857 | 0.5852 | 1.1782 | 0.0001 | 0.272 |
| 76 | 3.22 | 0.1820 | 0.5656 | 1.1367 | 0.0002 | 0.281 |
| 77 | 3.28 | 0.1074 | 0.3351 | 0.6737 | 0.0003 | 0.474 |
| 78 | 3.31 | 0.1188 | 0.3776 | 0.7609 | 0.0006 | 0.421 |
| 79 | 3.34 | 0.1650 | 0.5139 | 1.0330 | 0.0004 | 0.309 |
| 80 | 3.40 | 0.1202 | 0.3862 | 0.7800 | 0.0016 | 0.410 |
| 81 | 3.43 | 0.1177 | 0.3714 | 0.7479 | 0.0014 | 0.427 |
| 82 | 3.46 | 0.1405 | 0.4403 | 0.8857 | 0.0019 | 0.360 |
| 83 | 3.51 | 0.1623 | 0.5127 | 1.0328 | 0.0002 | 0.310 |
| 84 | 3.55 | 0.1227 | 0.3867 | 0.7788 | 0.0001 | 0.412 |
| 85 | 3.65 | 0.1344 | 0.4216 | 0.8488 | 0.0027 | 0.375 |
| 86 | 3.73 | 0.1579 | 0.4997 | 1.0089 | 0.0006 | 0.318 |
| 87 | 3.76 | 0.1264 | 0.3956 | 0.7964 | 0.0004 | 0.402 |
| 88 | 3.79 | 0.1172 | 0.3699 | 0.7449 | 0.0002 | 0.430 |
| 89 | 3.80 | 0.1641 | 0.5221 | 1.0528 | 0.0009 | 0.304 |
| 90 | 3.87 | 0.1364 | 0.4323 | 0.8714 | 0.0002 | 0.368 |
| 91 | 3.88 | 0.1251 | 0.4086 | 0.8265 | 0.0007 | 0.389 |
| 92 | 3.91 | 0.1085 | 0.3393 | 0.6831 | 0.0011 | 0.467 |
| 93 | 3.96 | 0.1689 | 0.5432 | 1.0967 | 0.0008 | 0.293 |
| 94 | 4.01 | 0.1565 | 0.4979 | 1.0041 | 0.0006 | 0.319 |
| 95 | 4.06 | 0.1484 | 0.4756 | 0.9602 | 0.0005 | 0.334 |
| 96 | 4.08 | 0.1764 | 0.5505 | 1.1077 | 0.0001 | 0.289 |
| 97 | 4.11 | 0.1614 | 0.5061 | 1.0189 | 0.0007 | 0.314 |
| 98 | 4.15 | 0.1345 | 0.4158 | 0.8360 | 0.0020 | 0.381 |
| 99 | 4.20 | 0.1687 | 0.5136 | 1.0306 | 0.0004 | 0.310 |
| 100 | 4.23 | 0.1381 | 0.4256 | 0.8553 | 0.0004 | 0.374 |
| 101 | 4.27 | 0.1512 | 0.4650 | 0.9341 | 0.0004 | 0.342 |
| 102 | 4.31 | 0.1857 | 0.5818 | 1.1715 | 0.0001 | 0.274 |
| 103 | 4.41 | 0.1538 | 0.4674 | 0.9380 | 0.0008 | 0.340 |
| 104 | 4.42 | 0.1648 | 0.5158 | 1.0386 | 0.0002 | 0.308 |
| 105 | 4.47 | 0.1667 | 0.5098 | 1.0238 | 0.0014 | 0.311 |
| 106 | 4.52 | 0.1578 | 0.4870 | 0.9794 | 0.0004 | 0.327 |
| 107 | 4.54 | 0.1436 | 0.4432 | 0.8913 | 0.0006 | 0.359 |
| 108 | 4.58 | 0.1547 | 0.4929 | 1.0020 | 0.0002 | 0.323 |
| 109 | 4.66 | 0.1651 | 0.5012 | 1.0056 | 0.0003 | 0.317 |
| 110 | 4.67 | 0.1807 | 0.5621 | 1.1317 | 0.0003 | 0.283 |
| 111 | 4.75 | 0.2057 | 0.6458 | 1.3016 | 0.0001 | 0.246 |
| 112 | 4.79 | 0.1724 | 0.5330 | 1.0723 | 0.0005 | 0.298 |
| 113 | 4.89 | 0.1565 | 0.4858 | 0.9777 | 0.0004 | 0.327 |
| 114 | 4.94 | 0.1704 | 0.5262 | 1.0582 | 0.0013 | 0.302 |
| 115 | 4.97 | 0.1716 | 0.5299 | 1.0658 | 0.0010 | 0.300 |
| 116 | 4.99 | 0.1683 | 0.5219 | 1.0505 | 0.0009 | 0.304 |
| 117 | 5.04 | 0.1737 | 0.5476 | 1.1045 | 0.0001 | 0.291 |
| 118 | 5.12 | 0.2074 | 0.6345 | 1.2750 | 0.0001 | 0.251 |
| 119 | 5.17 | 0.1761 | 0.5485 | 1.1042 | 0.0005 | 0.290 |
| 120 | 5.23 | 0.1670 | 0.4964 | 0.9944 | 0.0000 | 0.321 |
| 121 | 5.25 | 0.2095 | 0.6241 | 1.2496 | 0.0006 | 0.255 |
| 122 | 5.32 | 0.1669 | 0.4954 | 0.9924 | 0.0003 | 0.321 |
| 123 | 5.35 | 0.1552 | 0.4632 | 0.9281 | 0.0001 | 0.344 |
| 124 | 5.43 | 0.1366 | 0.4044 | 0.8097 | 0.0000 | 0.394 |
| 125 | 5.46 | 0.1511 | 0.4556 | 0.9150 | 0.0021 | 0.348 |
| 126 | 5.53 | 0.1795 | 0.5489 | 1.1031 | 0.0006 | 0.290 |
| 127 | 5.59 | 0.1901 | 0.5748 | 1.1546 | 0.0002 | 0.277 |
| 128 | 5.60 | 0.1933 | 0.5908 | 1.1883 | 0.0014 | 0.269 |
| 129 | 5.68 | 0.1904 | 0.5732 | 1.1505 | 0.0003 | 0.278 |
| 130 | 5.71 | 0.1897 | 0.6161 | 1.2497 | 0.0003 | 0.258 |
| 131 | 5.80 | 0.2634 | 0.7911 | 1.5876 | 0.0000 | 0.201 |
| 132 | 5.82 | 0.2242 | 0.6895 | 1.3880 | 0.0003 | 0.231 |
| 133 | 5.84 | 0.2538 | 0.7560 | 1.5144 | 0.0001 | 0.211 |
| 134 | 5.89 | 0.2232 | 0.6726 | 1.3496 | 0.0000 | 0.237 |
| 135 | 6.13 | 0.2425 | 0.7134 | 1.4276 | 0.0005 | 0.223 |
| 136 | 6.15 | 0.2647 | 0.8211 | 1.6533 | 0.0017 | 0.193 |
| 137 | 6.22 | 0.2175 | 0.6509 | 1.3063 | 0.0015 | 0.244 |
| 138 | 6.28 | 0.2994 | 0.9015 | 1.8113 | 0.0003 | 0.176 |
| 139 | 6.33 | 0.1966 | 0.6041 | 1.2163 | 0.0005 | 0.263 |
| 140 | 6.35 | 0.2966 | 0.9079 | 1.8318 | 0.0000 | 0.175 |
| 141 | 6.42 | 0.2402 | 0.7094 | 1.4215 | 0.0000 | 0.224 |
| 142 | 6.56 | 0.2149 | 0.6254 | 1.2510 | 0.0001 | 0.254 |
| 143 | 6.62 | 0.2645 | 0.7817 | 1.5669 | 0.0003 | 0.204 |
| 144 | 6.67 | 0.2559 | 0.7366 | 1.4699 | 0.0000 | 0.216 |
| 145 | 6.78 | 0.2711 | 0.7962 | 1.5923 | 0.0000 | 0.200 |
| 146 | 6.91 | 0.2682 | 0.7715 | 1.5397 | 0.0001 | 0.206 |
| 147 | 7.01 | 0.3487 | 1.0395 | 2.0821 | 0.0000 | 0.153 |
| 148 | 7.03 | 0.2489 | 0.7448 | 1.4985 | 0.0002 | 0.214 |
| 149 | 7.13 | 0.2035 | 0.6153 | 1.2346 | 0.0003 | 0.259 |
| 150 | 7.15 | 0.2036 | 0.5657 | 1.1251 | 0.0003 | 0.281 |
| 151 | 7.25 | 0.2321 | 0.6704 | 1.3388 | 0.0002 | 0.237 |
| 152 | 7.32 | 0.3025 | 0.8501 | 1.6924 | 0.0000 | 0.187 |
| 153 | 7.39 | 0.2872 | 0.8088 | 1.6096 | 0.0001 | 0.197 |
| 154 | 7.43 | 0.2379 | 0.6747 | 1.3447 | 0.0001 | 0.236 |
| 155 | 7.51 | 0.2424 | 0.6780 | 1.3482 | 0.0000 | 0.235 |
| 156 | 7.66 | 0.3323 | 0.9415 | 1.8752 | 0.0001 | 0.169 |
| 157 | 7.74 | 0.2458 | 0.6968 | 1.3872 | 0.0000 | 0.228 |
| 158 | 7.80 | 0.2680 | 0.7346 | 1.4565 | 0.0002 | 0.217 |
| 159 | 8.11 | 0.3430 | 0.9327 | 1.8478 | 0.0002 | 0.171 |
| 160 | 8.13 | 0.3932 | 1.0477 | 2.0696 | 0.0000 | 0.152 |
| 161 | 8.31 | 0.2661 | 0.7227 | 1.4315 | 0.0067 | 0.218 |
| 162 | 8.48 | 0.3061 | 0.8289 | 1.6414 | 0.0000 | 0.192 |
| 163 | 8.64 | 0.3148 | 0.8798 | 1.7490 | 0.0000 | 0.181 |
| 164 | 8.78 | 0.2147 | 0.6440 | 1.2934 | 0.0000 | 0.247 |
| 165 | 8.92 | 0.2277 | 0.6645 | 1.3304 | 0.0000 | 0.240 |
| 166 | 9.01 | 0.2670 | 0.7100 | 1.4032 | 0.0001 | 0.224 |
| 167 | 9.17 | 0.2498 | 0.6769 | 1.3409 | 0.0000 | 0.235 |
| 168 | 9.21 | 0.2394 | 0.6539 | 1.2968 | 0.0003 | 0.243 |
| 169 | 9.30 | 0.2459 | 0.6716 | 1.3320 | 0.0001 | 0.237 |
| 170 | 9.47 | 0.1846 | 0.5004 | 0.9905 | 0.0001 | 0.318 |
| 171 | 9.61 | 0.1866 | 0.5750 | 1.1637 | 0.0000 | 0.277 |
| 172 | 9.66 | 0.2799 | 0.7586 | 1.5036 | 0.0000 | 0.210 |
| 173 | 10.11 | 0.2375 | 0.6487 | 1.2874 | 0.0000 | 0.245 |
| 174 | 10.17 | 0.3084 | 0.8115 | 1.6028 | 0.0000 | 0.196 |
| 175 | 10.26 | 0.2479 | 0.6272 | 1.2313 | 0.0000 | 0.254 |
| 176 | 10.46 | 0.2714 | 0.7425 | 1.4729 | 0.0001 | 0.214 |
| 177 | 10.63 | 0.2651 | 0.6733 | 1.3230 | 0.0001 | 0.236 |
| 178 | 10.64 | 0.2505 | 0.6248 | 1.2234 | 0.0003 | 0.255 |
| 179 | 10.77 | 0.2610 | 0.6591 | 1.2932 | 0.0001 | 0.241 |
| 180 | 10.83 | 0.2655 | 0.6636 | 1.3007 | 0.0000 | 0.240 |
| 181 | 10.97 | 0.2357 | 0.5804 | 1.1343 | 0.0001 | 0.274 |
| 182 | 11.09 | 0.2737 | 0.6571 | 1.2798 | 0.0000 | 0.242 |
| 183 | 11.41 | 0.2804 | 0.6980 | 1.3652 | 0.0001 | 0.228 |
| 184 | 11.54 | 0.2480 | 0.6131 | 1.1979 | 0.0000 | 0.260 |
| 185 | 11.96 | 0.3059 | 0.7261 | 1.4108 | 0.0000 | 0.219 |
| 186 | 12.08 | 0.2331 | 0.5703 | 1.1121 | 0.0000 | 0.279 |
| 187 | 12.41 | 0.2803 | 0.6768 | 1.3170 | 0.0000 | 0.235 |
| 188 | 12.93 | 0.1873 | 0.4024 | 0.7695 | 0.0000 | 0.396 |
| 189 | 13.17 | 0.1924 | 0.4301 | 0.8285 | 0.0000 | 0.370 |
| 190 | 13.99 | 0.2055 | 0.4258 | 0.8078 | 0.0005 | 0.373 |
| 191 | 14.20 | 0.1826 | 0.3682 | 0.6954 | 0.0000 | 0.432 |
| 192 | 14.58 | 0.1291 | 0.2677 | 0.5073 | 0.0001 | 0.594 |

Over the whole mesh at 300 K, with the branches numbered by frequency and the means weighted by heat capacity:

| Branch | Mean THz | Heat capacity (kJ/(m³ K)) | Mean speed (km/s) | Mean width (THz) | Particle conductivity (mW/(m K)) |
| --- | --- | --- | --- | --- | --- |
| 1 | 0.43 | 11.3 | 0.554 | 0.1013 | 4.6 |
| 2 | 0.55 | 11.3 | 0.701 | 0.0754 | 13.6 |
| 3 | 0.63 | 11.3 | 0.468 | 0.0855 | 2.3 |
| 4 | 0.69 | 11.5 | 0.382 | 0.1149 | 1.4 |
| 5 | 0.75 | 11.5 | 0.397 | 0.1079 | 1.8 |
| 6 | 0.81 | 11.5 | 0.297 | 0.1132 | 0.8 |
| 7 | 0.85 | 11.5 | 0.256 | 0.1187 | 0.5 |
| 8 | 0.90 | 11.5 | 0.215 | 0.1335 | 0.3 |
| 9 | 0.94 | 11.5 | 0.176 | 0.1353 | 0.2 |
| 10 | 0.98 | 11.5 | 0.206 | 0.1227 | 0.3 |
| 11 | 1.02 | 11.5 | 0.196 | 0.1323 | 0.3 |
| 12 | 1.05 | 11.5 | 0.184 | 0.1366 | 0.2 |
| 13 | 1.08 | 11.5 | 0.153 | 0.1392 | 0.1 |
| 14 | 1.11 | 11.4 | 0.170 | 0.1281 | 0.2 |
| 15 | 1.16 | 11.4 | 0.196 | 0.1312 | 0.2 |
| 16 | 1.19 | 11.4 | 0.164 | 0.1403 | 0.1 |
| 17 | 1.23 | 11.4 | 0.198 | 0.1461 | 0.2 |
| 18 | 1.26 | 11.4 | 0.170 | 0.1453 | 0.2 |
| 19 | 1.29 | 11.4 | 0.188 | 0.1548 | 0.2 |
| 20 | 1.32 | 11.4 | 0.167 | 0.1599 | 0.2 |
| 21 | 1.35 | 11.4 | 0.150 | 0.1736 | 0.1 |
| 22 | 1.38 | 11.4 | 0.178 | 0.1732 | 0.1 |
| 23 | 1.42 | 11.4 | 0.173 | 0.1888 | 0.1 |
| 24 | 1.45 | 11.4 | 0.159 | 0.1961 | 0.1 |
| 25 | 1.48 | 11.4 | 0.159 | 0.2096 | 0.1 |
| 26 | 1.51 | 11.4 | 0.170 | 0.1957 | 0.1 |
| 27 | 1.54 | 11.4 | 0.148 | 0.2052 | 0.1 |
| 28 | 1.58 | 11.4 | 0.168 | 0.2022 | 0.1 |
| 29 | 1.60 | 11.4 | 0.138 | 0.2241 | 0.1 |
| 30 | 1.63 | 11.4 | 0.135 | 0.2162 | 0.1 |
| 31 | 1.66 | 11.4 | 0.129 | 0.2297 | 0.1 |
| 32 | 1.69 | 11.4 | 0.156 | 0.2162 | 0.1 |
| 33 | 1.72 | 11.4 | 0.153 | 0.2279 | 0.1 |
| 34 | 1.75 | 11.4 | 0.150 | 0.2387 | 0.1 |
| 35 | 1.78 | 11.4 | 0.146 | 0.2311 | 0.1 |
| 36 | 1.81 | 11.4 | 0.114 | 0.2455 | 0.0 |
| 37 | 1.84 | 11.4 | 0.138 | 0.2367 | 0.1 |
| 38 | 1.87 | 11.4 | 0.156 | 0.2335 | 0.1 |
| 39 | 1.90 | 11.4 | 0.148 | 0.2224 | 0.1 |
| 40 | 1.93 | 11.4 | 0.174 | 0.2401 | 0.1 |
| 41 | 1.96 | 11.4 | 0.161 | 0.2461 | 0.1 |
| 42 | 1.99 | 11.4 | 0.132 | 0.2453 | 0.1 |
| 43 | 2.02 | 11.4 | 0.151 | 0.2526 | 0.1 |
| 44 | 2.05 | 11.4 | 0.141 | 0.2955 | 0.1 |
| 45 | 2.08 | 11.4 | 0.159 | 0.2817 | 0.1 |
| 46 | 2.11 | 11.4 | 0.186 | 0.3114 | 0.1 |
| 47 | 2.15 | 11.4 | 0.200 | 0.3235 | 0.1 |
| 48 | 2.18 | 11.4 | 0.212 | 0.2950 | 0.1 |
| 49 | 2.22 | 11.4 | 0.188 | 0.3022 | 0.1 |
| 50 | 2.26 | 11.4 | 0.167 | 0.2909 | 0.1 |
| 51 | 2.29 | 11.4 | 0.167 | 0.3082 | 0.1 |
| 52 | 2.32 | 11.3 | 0.167 | 0.3164 | 0.1 |
| 53 | 2.35 | 11.3 | 0.146 | 0.3397 | 0.0 |
| 54 | 2.38 | 11.3 | 0.167 | 0.3362 | 0.1 |
| 55 | 2.41 | 11.3 | 0.177 | 0.3351 | 0.1 |
| 56 | 2.44 | 11.3 | 0.157 | 0.3133 | 0.1 |
| 57 | 2.48 | 11.3 | 0.177 | 0.3208 | 0.1 |
| 58 | 2.52 | 11.3 | 0.182 | 0.3137 | 0.1 |
| 59 | 2.56 | 11.3 | 0.174 | 0.3403 | 0.1 |
| 60 | 2.59 | 11.3 | 0.164 | 0.3453 | 0.1 |
| 61 | 2.63 | 11.3 | 0.182 | 0.3464 | 0.1 |
| 62 | 2.66 | 11.3 | 0.182 | 0.3487 | 0.1 |
| 63 | 2.70 | 11.3 | 0.191 | 0.3383 | 0.1 |
| 64 | 2.74 | 11.3 | 0.201 | 0.3429 | 0.1 |
| 65 | 2.79 | 11.3 | 0.143 | 0.3439 | 0.1 |
| 66 | 2.83 | 11.3 | 0.166 | 0.3826 | 0.1 |
| 67 | 2.86 | 11.3 | 0.157 | 0.3771 | 0.0 |
| 68 | 2.90 | 11.3 | 0.144 | 0.4051 | 0.0 |
| 69 | 2.94 | 11.3 | 0.160 | 0.3947 | 0.1 |
| 70 | 2.98 | 11.3 | 0.159 | 0.4019 | 0.0 |
| 71 | 3.04 | 11.3 | 0.210 | 0.4065 | 0.1 |
| 72 | 3.08 | 11.3 | 0.178 | 0.4632 | 0.0 |
| 73 | 3.12 | 11.2 | 0.154 | 0.4679 | 0.0 |
| 74 | 3.16 | 11.2 | 0.162 | 0.5038 | 0.0 |
| 75 | 3.20 | 11.2 | 0.126 | 0.4485 | 0.0 |
| 76 | 3.24 | 11.2 | 0.158 | 0.4280 | 0.0 |
| 77 | 3.28 | 11.2 | 0.140 | 0.4047 | 0.0 |
| 78 | 3.32 | 11.2 | 0.158 | 0.4187 | 0.0 |
| 79 | 3.36 | 11.2 | 0.186 | 0.4418 | 0.1 |
| 80 | 3.41 | 11.2 | 0.177 | 0.4090 | 0.1 |
| 81 | 3.45 | 11.2 | 0.121 | 0.4513 | 0.0 |
| 82 | 3.48 | 11.2 | 0.133 | 0.4501 | 0.0 |
| 83 | 3.53 | 11.2 | 0.153 | 0.4419 | 0.0 |
| 84 | 3.58 | 11.2 | 0.186 | 0.4286 | 0.1 |
| 85 | 3.62 | 11.2 | 0.176 | 0.4256 | 0.1 |
| 86 | 3.67 | 11.2 | 0.205 | 0.4367 | 0.1 |
| 87 | 3.71 | 11.1 | 0.194 | 0.4409 | 0.1 |
| 88 | 3.76 | 11.1 | 0.163 | 0.4534 | 0.0 |
| 89 | 3.81 | 11.1 | 0.151 | 0.4367 | 0.0 |
| 90 | 3.84 | 11.1 | 0.149 | 0.4561 | 0.0 |
| 91 | 3.88 | 11.1 | 0.154 | 0.4480 | 0.0 |
| 92 | 3.91 | 11.1 | 0.173 | 0.4566 | 0.1 |
| 93 | 3.95 | 11.1 | 0.174 | 0.4661 | 0.0 |
| 94 | 4.00 | 11.1 | 0.157 | 0.4714 | 0.0 |
| 95 | 4.04 | 11.1 | 0.165 | 0.4818 | 0.0 |
| 96 | 4.08 | 11.1 | 0.181 | 0.4842 | 0.0 |
| 97 | 4.11 | 11.1 | 0.157 | 0.4784 | 0.0 |
| 98 | 4.15 | 11.1 | 0.140 | 0.4807 | 0.0 |
| 99 | 4.19 | 11.1 | 0.199 | 0.4750 | 0.1 |
| 100 | 4.25 | 11.0 | 0.176 | 0.4809 | 0.0 |
| 101 | 4.29 | 11.0 | 0.149 | 0.4886 | 0.0 |
| 102 | 4.33 | 11.0 | 0.149 | 0.5100 | 0.0 |
| 103 | 4.38 | 11.0 | 0.134 | 0.5082 | 0.0 |
| 104 | 4.41 | 11.0 | 0.145 | 0.4879 | 0.0 |
| 105 | 4.46 | 11.0 | 0.144 | 0.5093 | 0.0 |
| 106 | 4.50 | 11.0 | 0.185 | 0.4795 | 0.1 |
| 107 | 4.54 | 11.0 | 0.169 | 0.4845 | 0.0 |
| 108 | 4.60 | 11.0 | 0.159 | 0.4704 | 0.0 |
| 109 | 4.66 | 11.0 | 0.158 | 0.5020 | 0.0 |
| 110 | 4.71 | 11.0 | 0.145 | 0.5208 | 0.0 |
| 111 | 4.77 | 10.9 | 0.103 | 0.5501 | 0.0 |
| 112 | 4.81 | 10.9 | 0.148 | 0.5193 | 0.0 |
| 113 | 4.86 | 10.9 | 0.157 | 0.4986 | 0.0 |
| 114 | 4.90 | 10.9 | 0.155 | 0.4994 | 0.0 |
| 115 | 4.94 | 10.9 | 0.167 | 0.5269 | 0.0 |
| 116 | 4.99 | 10.9 | 0.169 | 0.5658 | 0.0 |
| 117 | 5.08 | 10.9 | 0.179 | 0.5923 | 0.0 |
| 118 | 5.14 | 10.9 | 0.147 | 0.5888 | 0.0 |
| 119 | 5.19 | 10.8 | 0.169 | 0.5863 | 0.0 |
| 120 | 5.25 | 10.8 | 0.165 | 0.5349 | 0.0 |
| 121 | 5.29 | 10.8 | 0.134 | 0.5363 | 0.0 |
| 122 | 5.33 | 10.8 | 0.132 | 0.5090 | 0.0 |
| 123 | 5.37 | 10.8 | 0.135 | 0.4966 | 0.0 |
| 124 | 5.41 | 10.8 | 0.143 | 0.4638 | 0.0 |
| 125 | 5.48 | 10.8 | 0.152 | 0.5035 | 0.0 |
| 126 | 5.53 | 10.8 | 0.168 | 0.5581 | 0.0 |
| 127 | 5.57 | 10.8 | 0.113 | 0.5750 | 0.0 |
| 128 | 5.60 | 10.7 | 0.100 | 0.6064 | 0.0 |
| 129 | 5.66 | 10.7 | 0.161 | 0.6479 | 0.0 |
| 130 | 5.72 | 10.7 | 0.149 | 0.6297 | 0.0 |
| 131 | 5.76 | 10.7 | 0.117 | 0.6701 | 0.0 |
| 132 | 5.83 | 10.7 | 0.125 | 0.6921 | 0.0 |
| 133 | 5.87 | 10.7 | 0.127 | 0.7255 | 0.0 |
| 134 | 5.94 | 10.7 | 0.160 | 0.6684 | 0.0 |
| 135 | 6.02 | 10.6 | 0.204 | 0.6918 | 0.0 |
| 136 | 6.15 | 10.6 | 0.221 | 0.7334 | 0.0 |
| 137 | 6.24 | 10.6 | 0.144 | 0.7182 | 0.0 |
| 138 | 6.28 | 10.6 | 0.126 | 0.7334 | 0.0 |
| 139 | 6.33 | 10.5 | 0.144 | 0.6908 | 0.0 |
| 140 | 6.39 | 10.5 | 0.135 | 0.8348 | 0.0 |
| 141 | 6.46 | 10.5 | 0.144 | 0.7050 | 0.0 |
| 142 | 6.56 | 10.5 | 0.184 | 0.7132 | 0.0 |
| 143 | 6.64 | 10.5 | 0.138 | 0.8002 | 0.0 |
| 144 | 6.71 | 10.4 | 0.142 | 0.7761 | 0.0 |
| 145 | 6.78 | 10.4 | 0.166 | 0.7579 | 0.0 |
| 146 | 6.91 | 10.4 | 0.160 | 0.7597 | 0.0 |
| 147 | 7.00 | 10.4 | 0.162 | 0.7126 | 0.0 |
| 148 | 7.06 | 10.3 | 0.174 | 0.7790 | 0.0 |
| 149 | 7.13 | 10.3 | 0.175 | 0.6738 | 0.0 |
| 150 | 7.19 | 10.3 | 0.196 | 0.6753 | 0.0 |
| 151 | 7.26 | 10.3 | 0.212 | 0.7495 | 0.0 |
| 152 | 7.32 | 10.3 | 0.209 | 0.6971 | 0.0 |
| 153 | 7.41 | 10.2 | 0.219 | 0.7703 | 0.0 |
| 154 | 7.50 | 10.2 | 0.238 | 0.8593 | 0.0 |
| 155 | 7.58 | 10.2 | 0.204 | 0.7669 | 0.0 |
| 156 | 7.67 | 10.1 | 0.107 | 0.8261 | 0.0 |
| 157 | 7.76 | 10.1 | 0.117 | 0.7765 | 0.0 |
| 158 | 7.87 | 10.1 | 0.358 | 0.7934 | 0.1 |
| 159 | 8.07 | 10.0 | 0.185 | 0.9547 | 0.0 |
| 160 | 8.19 | 10.0 | 0.173 | 0.8806 | 0.0 |
| 161 | 8.34 | 9.9 | 0.311 | 0.7631 | 0.1 |
| 162 | 8.51 | 9.9 | 0.102 | 0.9278 | 0.0 |
| 163 | 8.61 | 9.8 | 0.142 | 0.8860 | 0.0 |
| 164 | 8.85 | 9.7 | 0.215 | 0.6987 | 0.1 |
| 165 | 8.95 | 9.7 | 0.246 | 0.7119 | 0.1 |
| 166 | 9.04 | 9.7 | 0.172 | 0.7160 | 0.0 |
| 167 | 9.14 | 9.6 | 0.177 | 0.7137 | 0.0 |
| 168 | 9.24 | 9.6 | 0.217 | 0.5658 | 0.1 |
| 169 | 9.33 | 9.6 | 0.203 | 0.6247 | 0.0 |
| 170 | 9.53 | 9.5 | 0.236 | 0.5674 | 0.1 |
| 171 | 9.67 | 9.4 | 0.174 | 0.6108 | 0.0 |
| 172 | 9.78 | 9.4 | 0.310 | 0.6966 | 0.1 |
| 173 | 10.08 | 9.3 | 0.174 | 0.6298 | 0.0 |
| 174 | 10.20 | 9.2 | 0.152 | 0.7524 | 0.0 |
| 175 | 10.30 | 9.2 | 0.129 | 0.6992 | 0.0 |
| 176 | 10.45 | 9.1 | 0.127 | 0.7097 | 0.0 |
| 177 | 10.57 | 9.1 | 0.170 | 0.6691 | 0.0 |
| 178 | 10.64 | 9.1 | 0.113 | 0.6340 | 0.0 |
| 179 | 10.75 | 9.0 | 0.090 | 0.5559 | 0.0 |
| 180 | 10.84 | 9.0 | 0.234 | 0.5925 | 0.1 |
| 181 | 10.95 | 8.9 | 0.190 | 0.6270 | 0.0 |
| 182 | 11.08 | 8.9 | 0.479 | 0.6171 | 0.2 |
| 183 | 11.35 | 8.8 | 0.348 | 0.6121 | 0.1 |
| 184 | 11.44 | 8.7 | 0.274 | 0.5965 | 0.1 |
| 185 | 11.72 | 8.6 | 0.614 | 0.7056 | 0.3 |
| 186 | 12.12 | 8.5 | 0.142 | 0.6709 | 0.0 |
| 187 | 12.26 | 8.4 | 0.327 | 0.6225 | 0.1 |
| 188 | 12.70 | 8.2 | 0.374 | 0.4253 | 0.2 |
| 189 | 13.26 | 8.0 | 0.398 | 0.4311 | 0.2 |
| 190 | 13.96 | 7.7 | 0.166 | 0.4222 | 0.0 |
| 191 | 14.23 | 7.6 | 0.081 | 0.4302 | 0.0 |
| 192 | 14.58 | 7.4 | 0.023 | 0.2618 | 0.0 |

The heat capacity comes to 2.06 MJ/(m³ K), and the last column to 0.0369 W/(m K). The mean mode moves at 0.18 km/s and has a width of 0.45 THz, against a mean spacing between branches of 14.59/192 = 0.076 THz. Weighted by the particle conductivity, the median speed is 0.75 km/s, the median lifetime 2.6 ps and the median mean free path 1.8 nm.

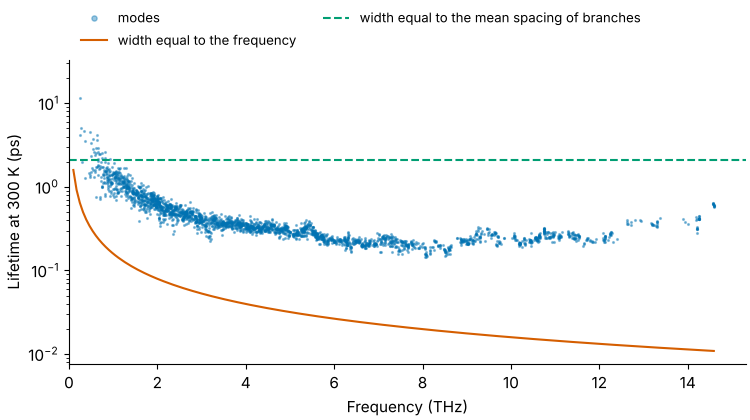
The lifetimes at 300 K of 2,500 modes of S82, picked at random from the mesh's distinct wave vectors. Modes below the dashed line overlap their neighbours, as do some above it where branches crowd. Below the solid line a mode would hardly oscillate, and none of those drawn lies there.

#### The conductivity

Conductivities are in W/(m K). x, y and z are the Cartesian axes in which the conventional cell's unit vectors are a = (1.000, −0.002, 0.000), b = (−0.100, 0.995, −0.002), c = (−0.144, −0.336, 0.931).

| T (K) | xx | yy | zz | yz | xz | xy | Mean as particles | Mean between branches | Mean in total | Width ÷ frequency, capped at 100%, mean by heat capacity |
| --- | --- | --- | --- | --- | --- | --- | --- | --- | --- | --- |
| 50 | 0.419 | 0.344 | 0.277 | 0.022 | −0.003 | 0.011 | 0.240 | 0.106 | 0.346 | 1.8% |
| 100 | 0.367 | 0.312 | 0.270 | 0.007 | −0.001 | 0.005 | 0.110 | 0.207 | 0.316 | 3.9% |
| 150 | 0.377 | 0.325 | 0.289 | 0.002 | −0.001 | 0.006 | 0.073 | 0.258 | 0.331 | 5.8% |
| 200 | 0.386 | 0.335 | 0.304 | 0.000 | −0.002 | 0.006 | 0.055 | 0.287 | 0.341 | 7.7% |
| 300 | 0.393 | 0.347 | 0.321 | −0.003 | −0.002 | 0.008 | 0.037 | 0.316 | 0.353 | 11.4% |
| 400 | 0.394 | 0.353 | 0.330 | −0.005 | −0.002 | 0.008 | 0.028 | 0.331 | 0.359 | 15.2% |
| 500 | 0.393 | 0.356 | 0.336 | −0.006 | −0.002 | 0.009 | 0.022 | 0.339 | 0.362 | 18.9% |
| 600 | 0.391 | 0.358 | 0.339 | −0.006 | −0.002 | 0.009 | 0.019 | 0.344 | 0.363 | 22.7% |
| 750 | 0.386 | 0.360 | 0.342 | −0.007 | −0.001 | 0.010 | 0.015 | 0.348 | 0.363 | 28.3% |
| 900 | 0.382 | 0.360 | 0.343 | −0.007 | −0.001 | 0.010 | 0.012 | 0.349 | 0.362 | 33.9% |

At 300 K the principal values are 0.320, 0.346 and 0.394, and the terms between branches give 90% of the mean. From 300 to 600 K the mean goes as T to the power 0.04, where particles with a classical heat capacity would give −1. The value at 50 K hangs on few modes, and is the least sure.

With the heat capacity C, the mean conductivity gives the diffusivity κ/C, which sets how fast a change of temperature spreads, and the effusivity √(κC), which sets how much heat a surface takes up.

| T (K) | κ (W/(m K)) | C (MJ/(m³ K)) | Diffusivity (mm²/s) | Effusivity (W √s/(m² K)) |
| --- | --- | --- | --- | --- |
| 100 | 0.316 | 1.45 | 0.218 | 680 |
| 300 | 0.353 | 2.06 | 0.172 | 850 |
| 600 | 0.363 | 2.16 | 0.168 | 890 |

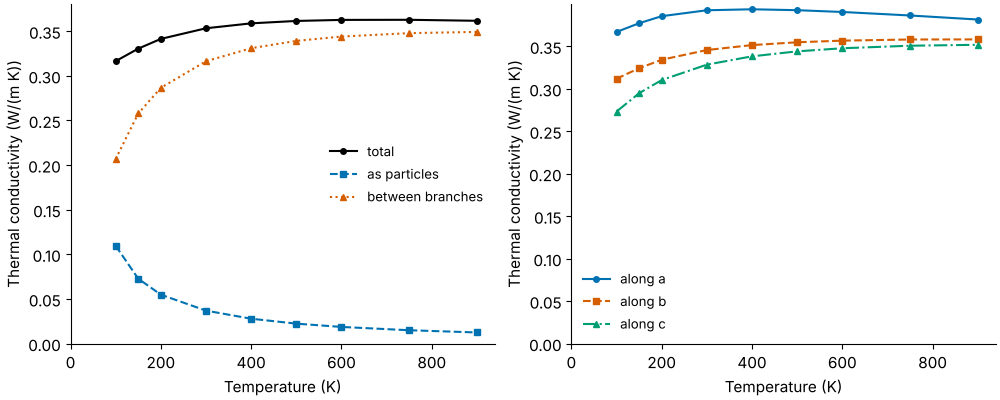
The lattice's thermal conductivity of S82, from the first run (on a mesh, with Lorentzian lines), as the mean over directions with its two parts (left), and in total along the conventional cell's axes (right).

#### Which phonons carry it

| Frequency (THz) | Particle conductivity at 300 K (mW/(m K)) |
| --- | --- |
| 0.00 to 0.73 | 23.2 |
| 0.73 to 1.46 | 5.0 |
| 1.46 to 2.19 | 1.9 |
| 2.19 to 2.92 | 1.4 |
| 2.92 to 3.65 | 0.8 |
| 3.65 to 4.38 | 0.8 |
| 4.38 to 5.11 | 0.5 |
| 5.11 to 5.84 | 0.4 |
| 5.84 to 6.57 | 0.3 |
| 6.57 to 7.30 | 0.3 |
| 7.30 to 8.03 | 0.3 |
| 8.03 to 8.75 | 0.2 |
| 8.75 to 9.48 | 0.3 |
| 9.48 to 10.21 | 0.2 |
| 10.21 to 10.94 | 0.2 |
| 10.94 to 11.67 | 0.5 |
| 11.67 to 12.40 | 0.4 |
| 12.40 to 13.13 | 0.2 |
| 13.13 to 13.86 | 0.2 |
| 13.86 to 14.59 | 0.0 |

| Mean free path up to (nm) | Share of the particle conductivity |
| --- | --- |
| 0.030 | 0.5% |
| 0.060 | 4.2% |
| 0.12 | 14.4% |
| 0.24 | 25.1% |
| 0.48 | 32.2% |
| 0.96 | 39.9% |
| 1.9 | 50.7% |
| 3.9 | 64.3% |
| 7.7 | 77.7% |
| 15 | 92.4% |

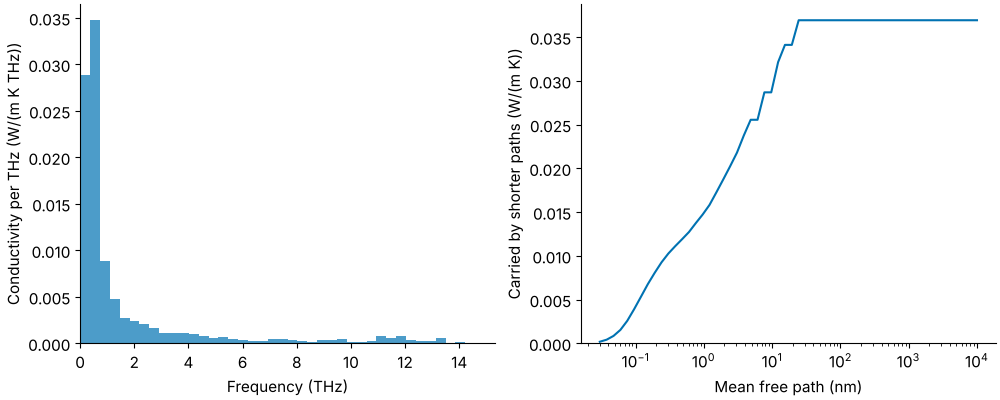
Which phonons of S82 carry the particle part of the conductivity at 300 K, by frequency (left) and accumulated over mean free path (right). Half of it comes from under 0.6 THz, and half from paths shorter than 1.8 nm.

Walls a distance L apart add a rate of about v/L to each mode. This is the mean conductivity with them, taking the terms between branches as unchanged, beside that of an isotopically pure crystal.

| T (K) | Large crystal | L = 10 nm | L = 30 nm | L = 100 nm | L = 1,000 nm | No isotopes |
| --- | --- | --- | --- | --- | --- | --- |
| 100 | 0.316 | 0.269 | 0.287 | 0.303 | 0.315 | 0.317 |
| 300 | 0.353 | 0.345 | 0.349 | 0.352 | 0.353 | 0.353 |
| 600 | 0.363 | 0.360 | 0.361 | 0.362 | 0.363 | 0.363 |

#### Convergence

At 300 K, as means over directions in W/(m K):

| Run | Wave vectors | Range of the constants (Å) | As particles | Between branches | Total |
| --- | --- | --- | --- | --- | --- |
| Main | 72 | 5.96 | 0.037 | 0.316 | 0.353 |
| Coarser mesh | 24 | 5.96 | 0.028 | 0.316 | 0.344 |
| Coarser mesh and shorter range | 24 | 4.89 | 0.026 | 0.317 | 0.343 |

The runs' differences give an error bar on the mean at 300 K. Where the finer mesh gives more, what a mesh misses is taken to go as its spacing.

| Source | Arithmetic | Change (W/(m K)) |
| --- | --- | --- |
| Mesh, carried on to an endless one | (0.353 − 0.344)/(∛(72/24) − 1) | 0.020 |
| Range of the constants | 0.343 − 0.344 | −0.001 |

The root of the sum of their squares is 0.020 W/(m K).

A finite mesh misses the longest sound waves, and relaxation times treat collisions that keep the crystal momentum as if they resisted the flow. Both tend to make the value too low, and leaving out four-phonon scattering and defects makes it too high.

### The polymorph's values

At 300 K the mean is 0.353 ± 0.020 W/(m K). That bar is the mean's alone, and covers the mesh and the range of the third-order constants, but those constants weren't tested against DFT for S82. It doesn't cover the harmonic supercell's size, four-phonon scattering, the shift of frequencies with temperature or defects, which may matter more.

At 300 K S82 conducts 0.392, 0.346 and 0.328 W/(m K) along its conventional axes a, b and c. Half of its particle part comes from mean free paths under 1.8 nm, and grains of 30 nm would bring the mean down to 0.349 W/(m K).

In S82 the modes' widths at 300 K average 11% of their frequencies, counting none as over 100%, and modes wider than their frequency hold 0.0% of the heat capacity. The theory takes the widths to be small, so the value is far rougher than its bar. This is the lattice's part alone. If it is a metal, as in the DFT that relaxed it, the electrons carry heat too and scatter the phonons, and both are left out. In S82 44% of the rms force at 300 K isn't harmonic, so its values at that temperature and above are rough. No separate long-range electric term is added to the phonons, so the splitting of longitudinal from transverse optical modes is missing at Γ and rough near it. The values are for a perfect crystal, and assume that the phase survives at each temperature.

The terms between branches here have Lorentzian lines, which overstate the pairs of modes that lie far apart in frequency. A rough test took the modes as damped oscillators instead, with 16 wave vectors, a small supercell and the widths found before. At 300 K it lowers the mean conductivity of S82 by 7%, or 8% in the worst direction. So the values with Lorentzians are probably too high by about that much, which their bars don't cover.

## Inelastic neutron scattering of polymorph S82

The phonons here are calculated in the learned interatomic potential that was used for the structure search.

A neutron that creates a phonon loses that phonon's energy, so the scattering at each momentum transfer Q maps the spectrum. For one mode of angular frequency ω and eigenvector e, the strength is |Σ b·exp(−Q·U·Q/2)·(Q·e)/√m|²·(n + 1)·ħ/(2ω). Σ runs over the primitive cell's N atoms, b is the natural element's coherent scattering length in pymatgen's table, U the atom's mean square displacement, m its mass and n the mode's occupation. The dynamical matrix is taken at Q with the atoms' positions in its phases, so e already holds the phase factor through which the atoms interfere. S(Q, E) is the sum of the strengths in an energy bin, averaged over the directions of Q, and divided by N and by the bin's width. Modes under 0.1 THz are left out.

### Polymorph S82

The phonons are the learned potential's, from a supercell of 2368 atoms. In each of 40 shells of Q, 0.25 1/Å thick, 100 vectors were drawn at random. The table gives S(Q, E) in thousandths of fm² per meV and atom, averaged over ranges of Q in 1/Å. Empty rows are skipped. Below the optical modes the scattering comes from few of the vectors, and is the least sure. Warming fills the low modes, but its thermal factor also weakens every one-phonon line, so the warm spectrum can lie under the cold one at high energies.

| Energy (meV) | 20 K, Q 0 to 2 | 20 K, Q 2 to 4 | 20 K, Q 4 to 6 | 20 K, Q 6 to 8 | 20 K, Q 8 to 10 | 300 K, Q 2 to 10 |
| --- | --- | --- | --- | --- | --- | --- |
| 0.0 to 1.6 | 1.7 | 36.4 | 93.0 | 140.7 | 208.4 | 544.3 |
| 1.6 to 3.1 | 5.9 | 92.8 | 225.7 | 404.9 | 569.2 | 1015.1 |
| 3.1 to 4.7 | 8.9 | 121.6 | 291.2 | 512.8 | 763.5 | 990.1 |
| 4.7 to 6.3 | 7.7 | 97.8 | 233.7 | 426.5 | 616.9 | 659.3 |
| 6.3 to 7.8 | 6.9 | 83.2 | 200.6 | 353.7 | 519.8 | 452.9 |
| 7.8 to 9.4 | 5.2 | 59.5 | 144.6 | 261.6 | 384.5 | 283.2 |
| 9.4 to 11.0 | 5.3 | 52.2 | 128.6 | 213.6 | 320.0 | 200.2 |
| 11.0 to 12.6 | 3.9 | 38.2 | 93.3 | 161.1 | 224.5 | 129.9 |
| 12.6 to 14.1 | 3.9 | 36.0 | 86.4 | 153.1 | 220.3 | 110.2 |
| 14.1 to 15.7 | 3.6 | 31.1 | 78.4 | 133.0 | 190.6 | 89.7 |
| 15.7 to 17.3 | 4.6 | 38.5 | 94.9 | 161.8 | 221.5 | 100.2 |
| 17.3 to 18.8 | 3.9 | 31.4 | 74.3 | 126.4 | 182.0 | 75.1 |
| 18.8 to 20.4 | 4.0 | 27.1 | 67.2 | 116.5 | 163.9 | 63.0 |
| 20.4 to 22.0 | 3.5 | 23.0 | 56.8 | 97.2 | 134.2 | 50.9 |
| 22.0 to 23.5 | 4.4 | 26.5 | 63.0 | 110.5 | 149.3 | 53.8 |
| 23.5 to 25.1 | 3.5 | 21.0 | 52.1 | 87.2 | 119.0 | 40.6 |
| 25.1 to 26.7 | 3.2 | 18.9 | 48.1 | 81.9 | 108.1 | 37.6 |
| 26.7 to 28.2 | 3.0 | 16.3 | 38.7 | 69.6 | 95.1 | 31.7 |
| 28.2 to 29.8 | 2.9 | 15.3 | 38.1 | 66.2 | 89.7 | 30.7 |
| 29.8 to 31.4 | 2.9 | 14.7 | 37.0 | 64.9 | 89.2 | 29.9 |
| 31.4 to 32.9 | 1.9 | 9.6 | 24.6 | 41.2 | 61.3 | 20.3 |
| 32.9 to 34.5 | 1.5 | 7.1 | 17.6 | 31.1 | 44.1 | 14.0 |
| 34.5 to 36.1 | 1.3 | 6.1 | 16.6 | 27.6 | 38.7 | 11.9 |
| 36.1 to 37.7 | 1.3 | 7.7 | 20.2 | 34.7 | 47.6 | 15.1 |
| 37.7 to 39.2 | 1.4 | 8.3 | 21.6 | 37.2 | 52.3 | 15.9 |
| 39.2 to 40.8 | 1.0 | 6.2 | 16.2 | 27.5 | 38.5 | 10.2 |
| 40.8 to 42.4 | 0.9 | 4.7 | 12.5 | 20.9 | 29.1 | 8.7 |
| 42.4 to 43.9 | 1.3 | 6.8 | 18.7 | 32.1 | 44.7 | 13.2 |
| 43.9 to 45.5 | 1.8 | 8.2 | 22.7 | 37.1 | 54.4 | 15.4 |
| 45.5 to 47.1 | 0.7 | 3.4 | 9.1 | 15.6 | 21.8 | 6.3 |
| 47.1 to 48.6 | 0.7 | 3.3 | 8.7 | 14.7 | 20.7 | 6.1 |
| 48.6 to 50.2 | 0.5 | 2.3 | 6.6 | 11.0 | 15.5 | 3.7 |
| 50.2 to 51.8 | 0.4 | 1.8 | 5.1 | 9.1 | 11.7 | 2.9 |
| 51.8 to 53.3 | 0.4 | 1.7 | 4.8 | 7.9 | 11.1 | 3.2 |
| 53.3 to 54.9 | 0.2 | 0.9 | 2.6 | 3.8 | 5.8 | 1.3 |
| 54.9 to 56.5 | 0.2 | 0.6 | 2.0 | 3.2 | 4.0 | 1.0 |
| 56.5 to 58.1 | 0.4 | 1.6 | 4.1 | 7.1 | 9.3 | 2.2 |
| 58.1 to 59.6 | 0.4 | 1.9 | 4.3 | 7.8 | 10.6 | 2.7 |
| 59.6 to 61.2 | 0.4 | 1.8 | 4.2 | 7.3 | 10.2 | 2.3 |

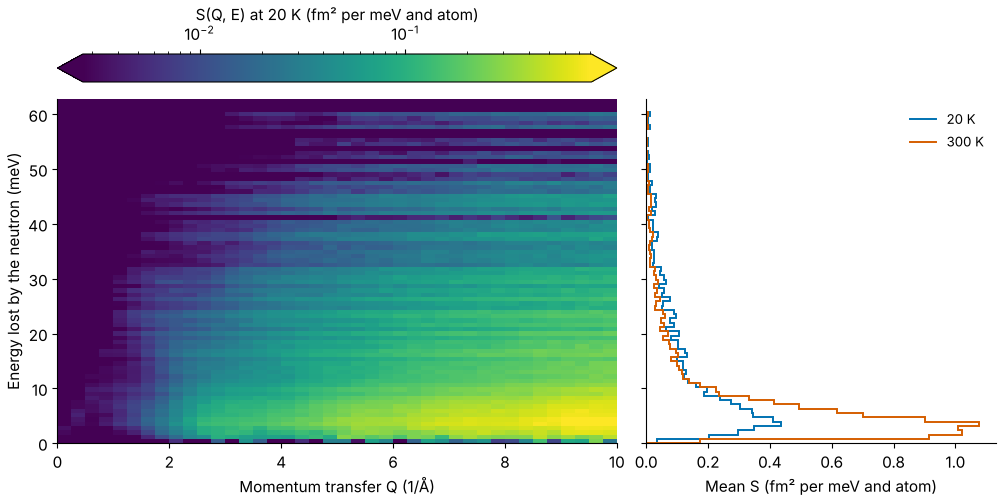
The coherent one-phonon scattering by a powder of S82 at 20 K (left, on a logarithmic scale), and its mean over Q from 2 to 10 1/Å at two temperatures (right). The speckle comes from sampling 100 vectors in each shell of Q.

These are the peaks of the mean spectrum at 20 K. A peak is a bin, 0.78 meV wide, that stands over three combined standard errors above the dip between it and any higher one. The search starts after the first bin that lies wholly above 0.1 THz, and at most the ten highest are listed.

| Energy (meV) | THz | S (fm² per meV and atom) | Standard error of S over ten batches of directions |
| --- | --- | --- | --- |
| 3.5 | 0.85 | 0.4347 | ±0.0056 |
| 9.8 | 2.37 | 0.1977 | ±0.0018 |
| 16.1 | 3.89 | 0.1317 | ±0.0013 |
| 20.0 | 4.84 | 0.1075 | ±0.0009 |
| 21.6 | 5.22 | 0.0902 | ±0.0004 |
| 23.1 | 5.60 | 0.0975 | ±0.0008 |
| 26.3 | 6.35 | 0.0755 | ±0.0011 |
| 27.8 | 6.73 | 0.0573 | ±0.0008 |
| 29.4 | 7.11 | 0.0631 | ±0.0007 |
| 38.0 | 9.20 | 0.0381 | ±0.0006 |

### Limits

As a test, six supercells were drawn from the harmonic phonons' own distribution of displacements, with zero-point motion. This is the rms force that the harmonic constants miss in them, as a share of the whole, at the first of 100, 300 and 600 K where it passes 40%. The test's supercell is smaller than the phonons', and has harmonic constants of its own. A large share need not shift an element's mean frequency much.

| T (K) | All atoms of S82 | F | K | Rb | Au | Hg | Tl |
| --- | --- | --- | --- | --- | --- | --- | --- |
| 300 | 44% | 46% | 57% | 47% | 38% | 43% | 37% |

The bars cover the sampling alone. Incoherent scattering, absorption, scattering by several phonons and the modes' widths are left out, as is which Q and E an instrument can reach. In S82 44% of the rms force at 300 K isn't harmonic, so its values at that temperature and above are rough. No separate long-range electric term is added to the phonons, so the splitting of longitudinal from transverse optical modes is missing at Γ and rough near it. Neutrons are strongly absorbed by natural Hg, and that absorption is left out.

## Powder patterns and thermal motion of polymorph S82

DFT here is VASP in r²SCAN+rVV10.

The phonons here are calculated in the learned interatomic potential that was used for the structure search.

A powder pattern is how a laboratory would recognise the phase. The lines' places follow from the cell by Bragg's law, λ = 2d sin θ, and their strengths from the structure factor F = Σ f·exp(−2π² g·U·g)·exp(2πi g·r), summed over the atoms. Here g is the reciprocal vector of length 1/d, r an atom's place, U its tensor of mean square displacements, and f its scattering strength. For X-rays f starts at the atomic number and falls with sin θ/λ, and for neutrons it's a fixed length, which doesn't grow with the atomic number. Both come from standard tables for neutral, natural atoms. The wavelength is set to λ = 1.5406 Å (copper Kα₁) throughout.

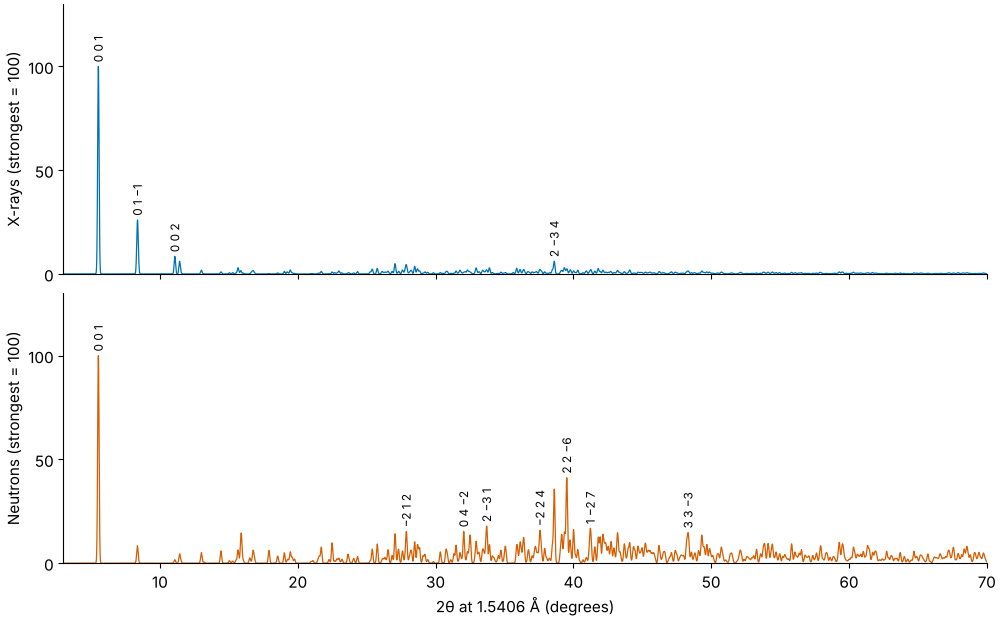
The calculated powder pattern of S82, for X-rays (top) and neutrons (bottom). Lines are given a full width of 0.12°, and some strong peaks are labelled, in the conventional cell of S82, by the reflection that adds the most at their top.

### Polymorph S82

DFT's static cell, in P1, has a = 6.896, b = 11.142 and c = 16.950 Å, with α = 108.6°, β = 98.2° and γ = 95.6°. The thermal strain comes from the learned potential's phonons in twelve strained cells. To first order it is the elastic compliance times Σ E·γ/V, where E is a mode's energy with its zero-point part, γ its Grüneisen tensor and V the volume. At 300 K that gives 0.67%, 0.63% and 1.00% along a, b and c. The cell then has a = 6.942, b = 11.212 and c = 17.119 Å, with α = 108.7°, β = 98.0° and γ = 95.3°, which is 2.4% larger in volume. The fractional coordinates are left as DFT's.

#### Thermal motion

An atom of mass m has U = Σ E·e·e*/(m·ω²), averaged over the mesh's wave vectors and summed over the branches, where E is a mode's energy with its zero-point part and e the atom's part of its eigenvector. These come from the learned potential's harmonic phonons, on a mesh of 10×6×4. A finite mesh misses a little of the longest waves' motion. At 300 K the distinct sites have the following, in Å², with B = 8π²U for the mean.

| Element and Wyckoff letter | x | y | z | Least U | Middle | Greatest | Mean U | B |
| --- | --- | --- | --- | --- | --- | --- | --- | --- |
| F a | 0.4509 | 0.1326 | 0.5416 | 0.0194 | 0.0301 | 0.0544 | 0.0346 | 2.73 |
| F a | 0.3308 | 0.3968 | 0.0527 | 0.0174 | 0.0240 | 0.0277 | 0.0231 | 1.82 |
| F a | 0.0360 | 0.2824 | 0.2202 | 0.0183 | 0.0248 | 0.0337 | 0.0256 | 2.02 |
| F a | 0.9800 | 0.0671 | 0.3023 | 0.0163 | 0.0254 | 0.0497 | 0.0305 | 2.41 |
| F a | 0.0183 | 0.8307 | 0.7128 | 0.0134 | 0.0334 | 0.0389 | 0.0286 | 2.26 |
| F a | 0.9549 | 0.5626 | 0.1166 | 0.0139 | 0.0231 | 0.0274 | 0.0215 | 1.70 |
| F a | 0.6916 | 0.2334 | 0.4477 | 0.0167 | 0.0224 | 0.0432 | 0.0274 | 2.17 |
| F a | 0.7075 | 0.1069 | 0.9116 | 0.0148 | 0.0155 | 0.0349 | 0.0217 | 1.72 |
| F a | 0.1809 | 0.9081 | 0.5836 | 0.0188 | 0.0242 | 0.0303 | 0.0244 | 1.93 |
| F a | 0.6621 | 0.3813 | 0.9667 | 0.0163 | 0.0198 | 0.0266 | 0.0209 | 1.65 |
| F a | 0.4459 | 0.7950 | 0.7144 | 0.0173 | 0.0235 | 0.0343 | 0.0250 | 1.98 |
| F a | 0.5736 | 0.9010 | 0.4400 | 0.0157 | 0.0294 | 0.0516 | 0.0322 | 2.55 |
| F a | 0.9144 | 0.4568 | 0.5541 | 0.0185 | 0.0251 | 0.0530 | 0.0322 | 2.54 |
| F a | 0.0509 | 0.1841 | 0.5081 | 0.0213 | 0.0218 | 0.0271 | 0.0234 | 1.85 |
| F a | 0.5386 | 0.0173 | 0.2169 | 0.0158 | 0.0309 | 0.1929 | 0.0799 | 6.31 |
| F a | 0.8502 | 0.9744 | 0.1123 | 0.0159 | 0.0214 | 0.0261 | 0.0211 | 1.67 |
| F a | 0.0826 | 0.2381 | 0.8959 | 0.0151 | 0.0229 | 0.0437 | 0.0272 | 2.15 |
| F a | 0.3553 | 0.4361 | 0.5519 | 0.0160 | 0.0261 | 0.0666 | 0.0362 | 2.86 |
| F a | 0.1629 | 0.0688 | 0.0440 | 0.0144 | 0.0246 | 0.0270 | 0.0220 | 1.74 |
| F a | 0.6343 | 0.6816 | 0.0477 | 0.0144 | 0.0276 | 0.0395 | 0.0272 | 2.15 |
| F a | 0.7589 | 0.6524 | 0.4164 | 0.0174 | 0.0227 | 0.0383 | 0.0261 | 2.06 |
| F a | 0.2936 | 0.6496 | 0.4383 | 0.0152 | 0.0631 | 0.0981 | 0.0588 | 4.64 |
| F a | 0.1008 | 0.7815 | 0.0603 | 0.0173 | 0.0180 | 0.0216 | 0.0190 | 1.50 |
| F a | 0.2236 | 0.7774 | 0.3011 | 0.0167 | 0.0269 | 0.0386 | 0.0274 | 2.16 |
| F a | 0.7705 | 0.0048 | 0.7435 | 0.0152 | 0.0179 | 0.0291 | 0.0207 | 1.63 |
| F a | 0.6318 | 0.1734 | 0.1056 | 0.0141 | 0.0198 | 0.0338 | 0.0225 | 1.78 |
| F a | 0.3555 | 0.9189 | 0.8860 | 0.0216 | 0.0338 | 0.0518 | 0.0357 | 2.82 |
| F a | 0.3735 | 0.5218 | 0.2683 | 0.0164 | 0.0431 | 0.0507 | 0.0367 | 2.90 |
| F a | 0.6826 | 0.7412 | 0.2776 | 0.0142 | 0.0260 | 0.0690 | 0.0364 | 2.87 |
| F a | 0.8518 | 0.0340 | 0.5903 | 0.0187 | 0.0199 | 0.0262 | 0.0216 | 1.70 |
| F a | 0.6862 | 0.3095 | 0.2955 | 0.0154 | 0.0245 | 0.0756 | 0.0385 | 3.04 |
| F a | 0.6689 | 0.6611 | 0.5821 | 0.0139 | 0.0233 | 0.0366 | 0.0246 | 1.94 |
| K a | 0.0427 | 0.6795 | 0.5521 | 0.0185 | 0.0257 | 0.0417 | 0.0286 | 2.26 |
| K a | 0.5442 | 0.8821 | 0.5912 | 0.0168 | 0.0224 | 0.0382 | 0.0258 | 2.04 |
| K a | 0.3904 | 0.1619 | 0.9636 | 0.0158 | 0.0184 | 0.0280 | 0.0207 | 1.63 |
| K a | 0.9197 | 0.8184 | 0.1934 | 0.0153 | 0.0202 | 0.0246 | 0.0200 | 1.58 |
| K a | 0.3749 | 0.2883 | 0.1797 | 0.0157 | 0.0223 | 0.0548 | 0.0309 | 2.44 |
| K a | 0.5697 | 0.4585 | 0.4441 | 0.0190 | 0.0244 | 0.0364 | 0.0266 | 2.10 |
| Rb a | 0.3607 | 0.6489 | 0.1446 | 0.0165 | 0.0202 | 0.0298 | 0.0222 | 1.75 |
| Rb a | 0.3870 | 0.0481 | 0.3589 | 0.0201 | 0.0273 | 0.0312 | 0.0262 | 2.07 |
| Rb a | 0.9522 | 0.5405 | 0.2813 | 0.0201 | 0.0234 | 0.0353 | 0.0263 | 2.08 |
| Rb a | 0.9457 | 0.2832 | 0.0518 | 0.0150 | 0.0187 | 0.0244 | 0.0194 | 1.53 |
| Rb a | 0.9789 | 0.9172 | 0.4361 | 0.0213 | 0.0252 | 0.0514 | 0.0326 | 2.58 |
| Rb a | 0.4545 | 0.8991 | 0.0431 | 0.0153 | 0.0219 | 0.0316 | 0.0229 | 1.81 |
| Au a | 0.0038 | 0.5170 | 0.6930 | 0.0115 | 0.0197 | 0.0422 | 0.0245 | 1.93 |
| Au a | 0.3993 | 0.2265 | 0.7648 | 0.0106 | 0.0144 | 0.0238 | 0.0163 | 1.28 |
| Au a | 0.6867 | 0.3865 | 0.7351 | 0.0090 | 0.0118 | 0.0262 | 0.0157 | 1.24 |
| Au a | 0.3919 | 0.5163 | 0.7894 | 0.0095 | 0.0135 | 0.0165 | 0.0132 | 1.04 |
| Au a | 0.0394 | 0.2888 | 0.7307 | 0.0107 | 0.0131 | 0.0208 | 0.0149 | 1.18 |
| Au a | 0.0673 | 0.5402 | 0.8633 | 0.0096 | 0.0146 | 0.0185 | 0.0142 | 1.12 |
| Au a | 0.7667 | 0.6752 | 0.8515 | 0.0100 | 0.0129 | 0.0271 | 0.0167 | 1.32 |
| Hg a | 0.7053 | 0.8976 | 0.8318 | 0.0096 | 0.0192 | 0.0292 | 0.0193 | 1.53 |
| Hg a | 0.9466 | 0.8969 | 0.9766 | 0.0117 | 0.0153 | 0.0220 | 0.0163 | 1.29 |
| Hg a | 0.3031 | 0.2957 | 0.6206 | 0.0113 | 0.0177 | 0.0274 | 0.0188 | 1.49 |
| Hg a | 0.2111 | 0.7383 | 0.7944 | 0.0107 | 0.0210 | 0.0316 | 0.0211 | 1.66 |
| Hg a | 0.3562 | 0.4393 | 0.9321 | 0.0104 | 0.0183 | 0.0356 | 0.0214 | 1.69 |
| Hg a | 0.7761 | 0.2293 | 0.8318 | 0.0101 | 0.0151 | 0.0199 | 0.0150 | 1.18 |
| Hg a | 0.5854 | 0.5942 | 0.6777 | 0.0110 | 0.0175 | 0.0217 | 0.0167 | 1.32 |
| Tl a | 0.4834 | 0.7075 | 0.3614 | 0.0129 | 0.0162 | 0.0178 | 0.0156 | 1.23 |
| Tl a | 0.7975 | 0.1404 | 0.2163 | 0.0131 | 0.0141 | 0.0187 | 0.0153 | 1.21 |
| Tl a | 0.0936 | 0.0238 | 0.7039 | 0.0096 | 0.0180 | 0.0211 | 0.0162 | 1.28 |
| Tl a | 0.8674 | 0.5816 | 0.9919 | 0.0095 | 0.0152 | 0.0175 | 0.0141 | 1.11 |
| Tl a | 0.7719 | 0.2235 | 0.5761 | 0.0140 | 0.0170 | 0.0235 | 0.0182 | 1.43 |
| Tl a | 0.0280 | 0.3247 | 0.4221 | 0.0151 | 0.0257 | 0.0355 | 0.0254 | 2.01 |

| T (K) | Mean U of F | Mean U of K | Mean U of Rb | Mean U of Au | Mean U of Hg | Mean U of Tl |
| --- | --- | --- | --- | --- | --- | --- |
| 0 | 0.0056 | 0.0041 | 0.0029 | 0.0014 | 0.0015 | 0.0015 |
| 100 | 0.0115 | 0.0093 | 0.0087 | 0.0057 | 0.0063 | 0.0060 |
| 200 | 0.0204 | 0.0172 | 0.0167 | 0.0110 | 0.0123 | 0.0117 |
| 300 | 0.0298 | 0.0254 | 0.0249 | 0.0165 | 0.0184 | 0.0175 |
| 400 | 0.0393 | 0.0337 | 0.0331 | 0.0219 | 0.0245 | 0.0233 |
| 600 | 0.0585 | 0.0504 | 0.0496 | 0.0329 | 0.0367 | 0.0348 |
| 900 | 0.0875 | 0.0754 | 0.0744 | 0.0493 | 0.0550 | 0.0522 |

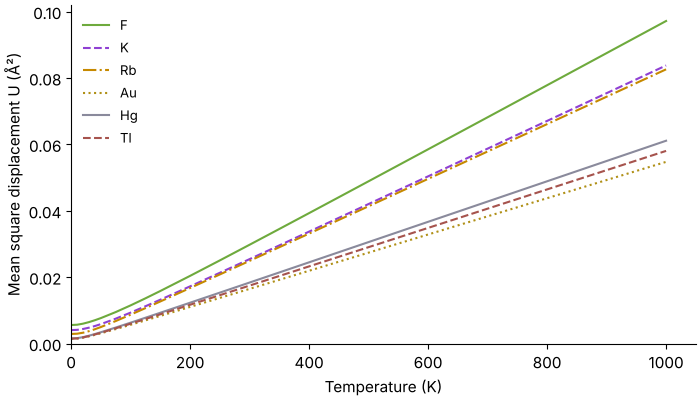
The harmonic mean square displacement along one direction in S82, averaged over directions and over each element's atoms. What remains at 0 K is zero-point motion.

#### The strongest X-ray line, worked through

For 0 0 1, d = 15.9540 Å, so 2θ = 5.53° and sin θ/λ = 0.0313 per Å. Each element's sum is over its atoms in the calculated cell of 64, and holds their phases and thermal factors.

| Element | f (electrons) | Sum, real part | Imaginary part |
| --- | --- | --- | --- |
| F | 8.93 | −1.943 | 4.112 |
| K | 18.66 | −0.974 | 1.094 |
| Rb | 36.56 | 0.777 | 3.517 |
| Au | 78.55 | 1.021 | −6.441 |
| Hg | 79.53 | 1.990 | −4.842 |
| Tl | 80.49 | −1.489 | 0.743 |

Adding f times each sum gives |F| = 655.1 electrons. The line's strength is |F|² times the number of equivalent reflections, 2, times the Lorentz and polarisation factor (1 + cos²2θ)/(sin²θ·cos θ) = 854.9. Neutrons have the same form without the factor 1 + cos²2θ.

#### Lines

From 2θ = 3.1° to 70°, 476 distinct reflections reach 1% of the strongest for X-rays or for neutrons. These are the 150 strongest. Reflections that overlap are listed apart.

| h k l | d (Å) | 2θ (°) | Equivalents | X-ray F (electrons) | X-ray strength (strongest = 100) | Neutron F (fm) | Neutron strength (strongest = 100) |
| --- | --- | --- | --- | --- | --- | --- | --- |
| 0 0 1 | 15.9540 | 5.53 | 2 | 655.1 | 100.0 | 53.0 | 100.0 |
| 0 1 −1 | 10.5677 | 8.36 | 2 | 434.0 | 19.2 | 21.7 | 7.3 |
| 0 1 0 | 10.5067 | 8.41 | 2 | 308.2 | 9.6 | 10.0 | 1.5 |
| 0 0 2 | 7.9770 | 11.08 | 2 | 384.0 | 8.5 | 13.6 | 1.6 |
| 0 1 −2 | 7.7364 | 11.43 | 2 | 333.7 | 6.0 | 23.0 | 4.4 |
| 1 0 0 | 6.8002 | 13.01 | 2 | 210.5 | 1.8 | 27.9 | 5.1 |
| 1 −1 0 | 6.1337 | 14.43 | 2 | 172.6 | 1.0 | 33.4 | 5.9 |
| 1 1 −1 | 5.6455 | 15.68 | 2 | 252.2 | 1.8 | 29.6 | 3.9 |
| 0 2 −1 | 5.5817 | 15.86 | 2 | 233.4 | 1.5 | 39.5 | 6.8 |
| 0 1 −3 | 5.5625 | 15.92 | 2 | 76.2 | 0.2 | 47.4 | 9.8 |
| 0 2 −2 | 5.2838 | 16.77 | 2 | 194.9 | 0.9 | 35.4 | 4.9 |
| 1 −1 2 | 4.9481 | 17.91 | 2 | 102.9 | 0.2 | 42.1 | 6.1 |
| −1 1 2 | 4.7810 | 18.54 | 2 | 147.9 | 0.4 | 31.3 | 3.2 |
| 1 1 1 | 4.6597 | 19.03 | 2 | 257.4 | 1.3 | 40.2 | 5.0 |
| 1 1 −3 | 4.5583 | 19.46 | 2 | 315.8 | 1.8 | 39.3 | 4.6 |
| 1 −1 3 | 4.0907 | 21.71 | 2 | 290.1 | 1.2 | 56.6 | 7.6 |
| −1 1 3 | 3.9492 | 22.50 | 2 | 266.6 | 1.0 | 66.4 | 9.8 |
| 1 −2 3 | 3.7600 | 23.64 | 2 | 187.9 | 0.4 | 45.1 | 4.1 |
| −1 2 2 | 3.6542 | 24.34 | 2 | 316.3 | 1.1 | 41.1 | 3.2 |
| 0 3 0 | 3.5022 | 25.41 | 2 | 424.7 | 1.9 | 58.1 | 5.9 |
| 2 0 −1 | 3.4541 | 25.77 | 2 | 506.6 | 2.6 | 72.8 | 9.0 |
| 2 0 −2 | 3.3522 | 26.57 | 2 | 231.0 | 0.5 | 44.0 | 3.1 |
| 1 −3 0 | 3.3178 | 26.85 | 2 | 359.9 | 1.2 | 48.4 | 3.7 |
| 1 1 3 | 3.2939 | 27.05 | 2 | 549.1 | 2.8 | 70.6 | 7.8 |
| −1 1 4 | 3.2907 | 27.08 | 2 | 510.0 | 2.4 | 66.6 | 6.9 |
| 2 −1 1 | 3.2641 | 27.30 | 2 | 191.5 | 0.3 | 53.8 | 4.4 |
| 0 2 3 | 3.2310 | 27.59 | 2 | 350.5 | 1.1 | 47.7 | 3.4 |
| 0 3 1 | 3.2016 | 27.84 | 2 | 470.6 | 1.9 | 57.5 | 4.9 |
| −2 1 2 | 3.1959 | 27.89 | 2 | 434.9 | 1.6 | 82.4 | 10.0 |
| 1 −3 3 | 3.1650 | 28.17 | 2 | 296.1 | 0.7 | 46.5 | 3.1 |
| 1 3 −2 | 3.1565 | 28.25 | 2 | 425.3 | 1.5 | 58.9 | 5.0 |
| 2 0 −3 | 3.1308 | 28.49 | 2 | 669.6 | 3.7 | 85.4 | 10.3 |
| 1 0 −5 | 3.1112 | 28.67 | 2 | 417.4 | 1.4 | 51.7 | 3.7 |
| −1 3 1 | 3.1074 | 28.71 | 2 | 363.6 | 1.1 | 58.7 | 4.8 |
| 1 2 2 | 3.0930 | 28.84 | 2 | 165.7 | 0.2 | 67.0 | 6.2 |
| 2 −2 0 | 3.0668 | 29.09 | 2 | 221.6 | 0.4 | 50.8 | 3.5 |
| 1 3 0 | 2.9429 | 30.35 | 2 | 239.6 | 0.4 | 63.1 | 5.0 |
| 1 −3 4 | 2.9045 | 30.76 | 2 | 320.1 | 0.7 | 64.5 | 5.1 |
| 0 3 −5 | 2.8958 | 30.85 | 2 | 350.2 | 0.9 | 51.8 | 3.3 |
| 2 0 −4 | 2.8524 | 31.33 | 2 | 260.1 | 0.5 | 61.5 | 4.5 |
| −1 3 2 | 2.8382 | 31.50 | 2 | 369.0 | 0.9 | 58.2 | 4.0 |
| 0 1 −6 | 2.8139 | 31.78 | 2 | 511.5 | 1.7 | 65.1 | 4.9 |
| 0 4 −2 | 2.7908 | 32.04 | 2 | 137.7 | 0.1 | 80.6 | 7.3 |
| 2 2 −1 | 2.7908 | 32.05 | 2 | 268.2 | 0.5 | 78.9 | 7.0 |
| 2 −1 3 | 2.7687 | 32.31 | 2 | 485.0 | 1.5 | 53.6 | 3.2 |
| 0 2 4 | 2.7591 | 32.42 | 2 | 359.7 | 0.8 | 53.1 | 3.1 |
| 0 4 −3 | 2.7534 | 32.49 | 2 | 170.6 | 0.2 | 63.7 | 4.5 |
| 1 1 −6 | 2.7505 | 32.53 | 2 | 284.0 | 0.5 | 89.9 | 8.9 |
| 1 2 3 | 2.7162 | 32.95 | 2 | 676.6 | 2.8 | 97.1 | 10.1 |
| 1 3 −5 | 2.7051 | 33.09 | 2 | 220.8 | 0.3 | 55.9 | 3.3 |
| 2 −2 3 | 2.6985 | 33.17 | 2 | 404.7 | 1.0 | 60.8 | 3.9 |
| 2 2 0 | 2.6808 | 33.40 | 2 | 340.0 | 0.7 | 68.8 | 5.0 |
| −2 1 4 | 2.6737 | 33.49 | 2 | 257.1 | 0.4 | 68.9 | 5.0 |
| 1 −4 1 | 2.6607 | 33.66 | 2 | 332.6 | 0.6 | 63.9 | 4.2 |
| 2 −3 1 | 2.6551 | 33.73 | 2 | 383.6 | 0.8 | 108.3 | 12.1 |
| 2 −3 0 | 2.6407 | 33.92 | 2 | 380.4 | 0.8 | 62.7 | 4.0 |
| 2 1 −5 | 2.5928 | 34.57 | 2 | 163.5 | 0.1 | 57.6 | 3.3 |
| 1 −4 0 | 2.5807 | 34.73 | 2 | 304.6 | 0.5 | 72.1 | 5.1 |
| −1 3 3 | 2.5601 | 35.02 | 2 | 169.8 | 0.2 | 62.1 | 3.7 |
| 0 3 3 | 2.5550 | 35.09 | 2 | 283.0 | 0.4 | 72.2 | 5.0 |
| 1 4 −2 | 2.5014 | 35.87 | 2 | 558.0 | 1.6 | 64.4 | 3.8 |
| 1 4 −3 | 2.4998 | 35.89 | 2 | 480.1 | 1.2 | 58.5 | 3.1 |
| 2 −1 4 | 2.4958 | 35.95 | 2 | 220.4 | 0.2 | 71.2 | 4.6 |
| 2 −3 3 | 2.4821 | 36.16 | 2 | 398.7 | 0.8 | 65.6 | 3.9 |
| 2 2 −5 | 2.4695 | 36.35 | 2 | 452.9 | 1.0 | 65.3 | 3.8 |
| 1 3 −6 | 2.4658 | 36.41 | 2 | 495.1 | 1.2 | 101.1 | 9.1 |
| 1 4 −1 | 2.4436 | 36.75 | 2 | 274.8 | 0.4 | 76.5 | 5.1 |
| 1 1 5 | 2.4275 | 37.00 | 2 | 394.4 | 0.7 | 61.5 | 3.3 |
| 2 1 3 | 2.4178 | 37.16 | 2 | 322.5 | 0.5 | 62.9 | 3.4 |
| 2 3 −3 | 2.4121 | 37.25 | 2 | 165.4 | 0.1 | 71.6 | 4.4 |
| 0 1 −7 | 2.4019 | 37.41 | 2 | 178.6 | 0.1 | 70.0 | 4.2 |
| 1 2 4 | 2.3944 | 37.53 | 2 | 380.1 | 0.7 | 80.0 | 5.4 |
| −2 2 4 | 2.3905 | 37.60 | 2 | 371.0 | 0.6 | 109.3 | 10.1 |
| 2 0 4 | 2.3849 | 37.69 | 2 | 448.4 | 0.9 | 70.6 | 4.2 |
| 2 3 −1 | 2.3711 | 37.91 | 2 | 481.6 | 1.0 | 92.2 | 7.1 |
| 1 4 0 | 2.3378 | 38.48 | 2 | 633.6 | 1.7 | 100.1 | 8.1 |
| 1 4 −5 | 2.3312 | 38.59 | 2 | 472.0 | 0.9 | 65.3 | 3.4 |
| 2 2 2 | 2.3299 | 38.61 | 2 | 466.3 | 0.9 | 111.1 | 9.9 |
| 1 −4 5 | 2.3297 | 38.62 | 2 | 540.0 | 1.2 | 88.4 | 6.3 |
| 2 −3 4 | 2.3292 | 38.62 | 2 | 856.4 | 3.1 | 143.5 | 16.5 |
| 2 0 −6 | 2.3048 | 39.05 | 2 | 288.4 | 0.3 | 65.9 | 3.4 |
| 0 3 −7 | 2.2981 | 39.17 | 2 | 549.8 | 1.2 | 113.0 | 10.0 |
| 1 0 −7 | 2.2882 | 39.34 | 2 | 706.4 | 2.0 | 114.5 | 10.2 |
| −1 4 2 | 2.2851 | 39.40 | 2 | 436.1 | 0.8 | 79.0 | 4.8 |
| 2 2 −6 | 2.2792 | 39.51 | 2 | 446.4 | 0.8 | 166.2 | 21.3 |
| 0 0 7 | 2.2791 | 39.51 | 2 | 298.7 | 0.4 | 72.5 | 4.0 |
| 0 4 2 | 2.2767 | 39.55 | 2 | 506.2 | 1.0 | 138.0 | 14.6 |
| 3 0 0 | 2.2667 | 39.73 | 2 | 522.2 | 1.1 | 106.9 | 8.7 |
| −3 1 2 | 2.2627 | 39.81 | 2 | 295.3 | 0.3 | 67.1 | 3.4 |
| 2 −2 5 | 2.2514 | 40.01 | 2 | 552.6 | 1.2 | 135.3 | 13.8 |
| 2 −4 0 | 2.2439 | 40.16 | 2 | 404.4 | 0.6 | 67.4 | 3.4 |
| 1 3 −7 | 2.2353 | 40.32 | 2 | 511.9 | 1.0 | 78.9 | 4.6 |
| 1 −2 7 | 2.1882 | 41.22 | 2 | 399.1 | 0.6 | 107.6 | 8.3 |
| 2 1 4 | 2.1863 | 41.26 | 2 | 274.8 | 0.3 | 66.7 | 3.2 |
| 1 −5 2 | 2.1844 | 41.30 | 2 | 354.7 | 0.5 | 70.2 | 3.5 |
| −2 4 1 | 2.1716 | 41.55 | 2 | 470.0 | 0.8 | 92.4 | 6.0 |
| 1 −4 6 | 2.1585 | 41.82 | 2 | 537.6 | 1.0 | 95.0 | 6.3 |
| 1 −5 1 | 2.1584 | 41.82 | 2 | 470.2 | 0.8 | 76.6 | 4.1 |
| 3 1 0 | 2.1517 | 41.95 | 2 | 565.6 | 1.1 | 132.8 | 12.2 |
| 2 0 5 | 2.1428 | 42.14 | 2 | 621.0 | 1.4 | 120.1 | 9.9 |
| 3 −1 2 | 2.1375 | 42.25 | 2 | 262.3 | 0.2 | 88.7 | 5.4 |
| −1 2 6 | 2.1337 | 42.32 | 2 | 302.4 | 0.3 | 93.0 | 5.9 |
| 1 1 6 | 2.1307 | 42.39 | 2 | 445.1 | 0.7 | 83.9 | 4.8 |
| 1 −3 7 | 2.1233 | 42.54 | 2 | 209.0 | 0.1 | 72.0 | 3.5 |
| 0 5 −5 | 2.1135 | 42.75 | 2 | 378.1 | 0.5 | 99.1 | 6.6 |
| 3 −2 2 | 2.1051 | 42.93 | 2 | 331.8 | 0.4 | 94.1 | 5.9 |
| −2 3 4 | 2.0933 | 43.18 | 2 | 476.2 | 0.8 | 90.9 | 5.4 |
| 0 4 3 | 2.0911 | 43.23 | 2 | 421.0 | 0.6 | 87.5 | 5.0 |
| 3 0 2 | 2.0843 | 43.38 | 2 | 317.4 | 0.3 | 72.6 | 3.4 |
| −2 4 2 | 2.0701 | 43.69 | 2 | 444.5 | 0.6 | 87.8 | 5.0 |
| 1 5 −3 | 2.0692 | 43.71 | 2 | 283.3 | 0.3 | 73.2 | 3.4 |
| 1 0 7 | 2.0529 | 44.08 | 2 | 520.1 | 0.9 | 80.1 | 4.1 |
| 1 5 −4 | 2.0516 | 44.11 | 2 | 527.6 | 0.9 | 73.0 | 3.4 |
| 0 3 5 | 2.0402 | 44.37 | 2 | 260.0 | 0.2 | 89.5 | 5.0 |
| 1 −5 5 | 2.0349 | 44.49 | 2 | 281.0 | 0.2 | 73.0 | 3.3 |
| 1 3 −8 | 2.0258 | 44.70 | 2 | 442.9 | 0.6 | 89.6 | 5.0 |
| −3 3 1 | 2.0189 | 44.86 | 2 | 422.7 | 0.5 | 71.4 | 3.1 |
| 1 0 −8 | 2.0137 | 44.98 | 2 | 383.9 | 0.4 | 77.1 | 3.6 |
| 1 5 −5 | 2.0021 | 45.26 | 2 | 420.1 | 0.5 | 94.0 | 5.4 |
| 0 0 8 | 1.9943 | 45.44 | 2 | 329.0 | 0.3 | 80.1 | 3.9 |
| 1 −4 7 | 1.9886 | 45.58 | 2 | 511.8 | 0.8 | 93.7 | 5.3 |
| 2 3 −7 | 1.9835 | 45.70 | 2 | 334.3 | 0.3 | 86.6 | 4.5 |
| 3 2 0 | 1.9784 | 45.83 | 2 | 401.9 | 0.5 | 79.5 | 3.7 |
| −3 3 2 | 1.9638 | 46.19 | 2 | 448.3 | 0.6 | 99.0 | 5.7 |
| 1 −2 8 | 1.9499 | 46.54 | 2 | 402.5 | 0.5 | 77.6 | 3.5 |
| −3 3 3 | 1.8861 | 48.21 | 2 | 524.5 | 0.7 | 113.4 | 7.0 |
| 3 3 −3 | 1.8818 | 48.33 | 2 | 426.5 | 0.5 | 86.1 | 4.0 |
| 2 −4 6 | 1.8800 | 48.38 | 2 | 479.4 | 0.6 | 104.2 | 5.9 |
| 3 1 3 | 1.8468 | 49.30 | 2 | 352.4 | 0.3 | 78.8 | 3.3 |
| 0 6 −2 | 1.8461 | 49.32 | 2 | 425.5 | 0.4 | 92.3 | 4.5 |
| 2 3 −8 | 1.8430 | 49.41 | 2 | 337.4 | 0.3 | 78.5 | 3.2 |
| −3 1 6 | 1.8334 | 49.69 | 2 | 390.2 | 0.4 | 110.7 | 6.3 |
| 3 2 2 | 1.8043 | 50.54 | 2 | 291.6 | 0.2 | 82.5 | 3.4 |
| 2 5 −3 | 1.7989 | 50.71 | 2 | 357.5 | 0.3 | 86.4 | 3.7 |
| 1 −6 6 | 1.7170 | 53.31 | 2 | 299.2 | 0.2 | 91.2 | 3.8 |
| 3 4 −3 | 1.7000 | 53.89 | 2 | 382.4 | 0.3 | 91.0 | 3.7 |
| 3 4 −2 | 1.6845 | 54.42 | 2 | 380.0 | 0.3 | 88.2 | 3.5 |
| 4 1 −2 | 1.6839 | 54.45 | 2 | 420.6 | 0.3 | 85.8 | 3.3 |
| 0 1 −10 | 1.6630 | 55.19 | 2 | 331.2 | 0.2 | 85.1 | 3.2 |
| −2 2 8 | 1.6454 | 55.83 | 2 | 442.6 | 0.4 | 106.5 | 4.9 |
| 1 6 −7 | 1.6388 | 56.07 | 2 | 410.2 | 0.3 | 90.7 | 3.5 |
| 0 4 −10 | 1.6297 | 56.41 | 2 | 437.3 | 0.3 | 91.0 | 3.5 |
| 3 0 6 | 1.5899 | 57.96 | 2 | 467.0 | 0.4 | 107.6 | 4.7 |
| −1 3 8 | 1.5568 | 59.31 | 2 | 604.1 | 0.6 | 127.2 | 6.3 |
| 1 5 4 | 1.5333 | 60.32 | 2 | 537.5 | 0.4 | 118.0 | 5.3 |
| 2 1 8 | 1.5069 | 61.48 | 2 | 262.4 | 0.1 | 109.9 | 4.5 |
| 2 −7 2 | 1.4984 | 61.87 | 2 | 381.7 | 0.2 | 100.2 | 3.7 |
| −3 1 9 | 1.4799 | 62.73 | 2 | 418.4 | 0.2 | 105.1 | 4.0 |
| 4 −1 5 | 1.4391 | 64.72 | 2 | 510.5 | 0.3 | 101.1 | 3.5 |
| −2 7 2 | 1.3712 | 68.36 | 2 | 343.8 | 0.1 | 123.0 | 4.8 |

### Limits

As a test, six supercells were drawn from the harmonic phonons' own distribution of displacements, with zero-point motion. This is the rms force that the harmonic constants miss in them, as a share of the whole, at the first of 100, 300 and 600 K where it passes 40%. The test's supercell is smaller than the phonons', and has harmonic constants of its own. A large share need not shift an element's mean frequency much.

| T (K) | All atoms of S82 | F | K | Rb | Au | Hg | Tl |
| --- | --- | --- | --- | --- | --- | --- | --- |
| 300 | 44% | 46% | 57% | 47% | 38% | 43% | 37% |

Texture, absorption, anomalous scattering and diffuse scattering are left out. Neutrons are strongly absorbed by natural Hg, and that absorption is left out. In S82 44% of the rms force at 300 K isn't harmonic, so its values at that temperature and above are rough. No separate long-range electric term is added to the phonons, so the splitting of longitudinal from transverse optical modes is missing at Γ and rough near it.

## Local structure and the atoms' vibrations of polymorph S82

The phonons here are calculated in the learned interatomic potential that was used for the structure search.

Total scattering and X-ray absorption fine structure see distances between atoms, blurred by vibration. Neighbours tend to move together, so the blur is less than their separate motions would give. For two atoms joined by the unit vector d, the mean square relative displacement is σ² = d·U₁·d + d·U₂·d − 2⟨(d·u₁)(d·u₂)⟩, where U is an atom's own mean square displacement and the last term is summed over all the phonons with their phases.

### Polymorph S82

The phonons are the learned potential's, from a supercell of 2368 atoms and a mesh of 10×6×4 wave vectors. Distances are those of its static structure, with no thermal expansion.

#### Near contacts

Each row is a set of contacts that symmetry makes equal, in the first shell of its two elements. Two elements are listed if their shortest distance is within 1.25 times the larger of their nearest-neighbour distances. A shell ends at the widest gap in their distances that begins within 1.35 times the shortest. σ² is in Å². The last column is the share of the two atoms' separate motion at 300 K that their moving together removes.

| Pair | Length (Å) | In the primitive cell | σ² at 20 K | σ² at 100 K | σ² at 200 K | σ² at 300 K | σ² at 450 K | σ² at 600 K | Correlation |
| --- | --- | --- | --- | --- | --- | --- | --- | --- | --- |
| K–F | 2.488 | 1 | 0.0052 | 0.0058 | 0.0078 | 0.0105 | 0.0149 | 0.0195 | 76% |
| K–F | 2.500 | 1 | 0.0054 | 0.0062 | 0.0086 | 0.0118 | 0.0168 | 0.0220 | 78% |
| K–F | 2.509 | 1 | 0.0052 | 0.0058 | 0.0079 | 0.0106 | 0.0151 | 0.0198 | 72% |
| K–F | 2.532 | 1 | 0.0054 | 0.0061 | 0.0084 | 0.0114 | 0.0163 | 0.0213 | 67% |
| K–F | 2.535 | 1 | 0.0052 | 0.0063 | 0.0092 | 0.0126 | 0.0180 | 0.0236 | 71% |
| K–F | 2.539 | 1 | 0.0056 | 0.0067 | 0.0097 | 0.0133 | 0.0191 | 0.0250 | 72% |
| K–F | 2.542 | 1 | 0.0057 | 0.0065 | 0.0093 | 0.0127 | 0.0182 | 0.0238 | 67% |
| K–F | 2.561 | 1 | 0.0057 | 0.0076 | 0.0118 | 0.0166 | 0.0240 | 0.0316 | 65% |
| K–F | 2.572 | 1 | 0.0061 | 0.0072 | 0.0105 | 0.0146 | 0.0210 | 0.0277 | 66% |
| K–F | 2.575 | 1 | 0.0061 | 0.0070 | 0.0101 | 0.0139 | 0.0201 | 0.0264 | 66% |
| K–F | 2.595 | 1 | 0.0055 | 0.0071 | 0.0107 | 0.0149 | 0.0216 | 0.0284 | 56% |
| K–F | 2.596 | 1 | 0.0065 | 0.0077 | 0.0114 | 0.0159 | 0.0230 | 0.0302 | 67% |
| K–F | 2.598 | 1 | 0.0061 | 0.0072 | 0.0106 | 0.0147 | 0.0213 | 0.0280 | 63% |
| K–F | 2.600 | 1 | 0.0060 | 0.0080 | 0.0124 | 0.0174 | 0.0253 | 0.0333 | 61% |
| K–F | 2.616 | 1 | 0.0060 | 0.0078 | 0.0120 | 0.0169 | 0.0245 | 0.0322 | 55% |
| K–F | 2.641 | 1 | 0.0074 | 0.0094 | 0.0147 | 0.0208 | 0.0303 | 0.0400 | 57% |
| K–F | 2.645 | 1 | 0.0070 | 0.0085 | 0.0130 | 0.0182 | 0.0265 | 0.0349 | 52% |
| K–F | 2.670 | 1 | 0.0076 | 0.0105 | 0.0169 | 0.0242 | 0.0354 | 0.0468 | 59% |
| K–F | 2.671 | 1 | 0.0078 | 0.0098 | 0.0155 | 0.0220 | 0.0322 | 0.0425 | 59% |
| K–F | 2.674 | 1 | 0.0070 | 0.0091 | 0.0143 | 0.0202 | 0.0294 | 0.0388 | 53% |
| K–F | 2.681 | 1 | 0.0080 | 0.0115 | 0.0190 | 0.0273 | 0.0401 | 0.0530 | 49% |
| K–F | 2.685 | 1 | 0.0078 | 0.0104 | 0.0168 | 0.0239 | 0.0350 | 0.0463 | 59% |
| K–F | 2.687 | 1 | 0.0074 | 0.0099 | 0.0158 | 0.0225 | 0.0329 | 0.0435 | 57% |
| K–F | 2.690 | 1 | 0.0075 | 0.0114 | 0.0190 | 0.0272 | 0.0400 | 0.0529 | 53% |
| K–F | 2.693 | 1 | 0.0085 | 0.0120 | 0.0198 | 0.0284 | 0.0418 | 0.0553 | 54% |
| K–F | 2.718 | 1 | 0.0089 | 0.0131 | 0.0220 | 0.0318 | 0.0468 | 0.0621 | 50% |
| K–F | 2.723 | 1 | 0.0072 | 0.0098 | 0.0157 | 0.0224 | 0.0327 | 0.0432 | 40% |
| K–F | 2.730 | 1 | 0.0070 | 0.0105 | 0.0174 | 0.0250 | 0.0366 | 0.0484 | 35% |
| K–F | 2.746 | 1 | 0.0072 | 0.0109 | 0.0181 | 0.0259 | 0.0380 | 0.0503 | 32% |
| K–F | 2.748 | 1 | 0.0088 | 0.0118 | 0.0193 | 0.0277 | 0.0407 | 0.0538 | 39% |
| K–F | 2.769 | 1 | 0.0083 | 0.0137 | 0.0236 | 0.0342 | 0.0505 | 0.0669 | 36% |
| K–F | 2.771 | 1 | 0.0098 | 0.0157 | 0.0272 | 0.0396 | 0.0585 | 0.0776 | 38% |
| K–F | 2.786 | 1 | 0.0077 | 0.0129 | 0.0221 | 0.0319 | 0.0470 | 0.0622 | 23% |
| K–F | 2.801 | 1 | 0.0091 | 0.0129 | 0.0215 | 0.0309 | 0.0455 | 0.0602 | 33% |
| K–F | 2.806 | 1 | 0.0109 | 0.0165 | 0.0286 | 0.0417 | 0.0616 | 0.0818 | 30% |
| K–F | 2.807 | 1 | 0.0104 | 0.0211 | 0.0381 | 0.0560 | 0.0831 | 0.1104 | 16% |
| K–F | 2.873 | 1 | 0.0083 | 0.0145 | 0.0251 | 0.0365 | 0.0539 | 0.0715 | 15% |
| K–F | 3.045 | 1 | 0.0091 | 0.0159 | 0.0278 | 0.0404 | 0.0598 | 0.0793 | 6% |
| K–F | 3.126 | 1 | 0.0187 | 0.0453 | 0.0861 | 0.1279 | 0.1909 | 0.2541 | −17% |
| K–F | 3.197 | 1 | 0.0206 | 0.0561 | 0.1077 | 0.1602 | 0.2395 | 0.3189 | −32% |
| K–F | 3.282 | 1 | 0.0148 | 0.0336 | 0.0628 | 0.0929 | 0.1385 | 0.1842 | −17% |
| Rb–F | 2.690 | 1 | 0.0052 | 0.0068 | 0.0107 | 0.0150 | 0.0218 | 0.0287 | 71% |
| Rb–F | 2.704 | 1 | 0.0058 | 0.0072 | 0.0111 | 0.0157 | 0.0228 | 0.0301 | 73% |
| Rb–F | 2.706 | 1 | 0.0057 | 0.0074 | 0.0115 | 0.0162 | 0.0237 | 0.0312 | 68% |
| Rb–F | 2.715 | 1 | 0.0055 | 0.0071 | 0.0110 | 0.0155 | 0.0226 | 0.0298 | 62% |
| Rb–F | 2.719 | 1 | 0.0058 | 0.0070 | 0.0108 | 0.0151 | 0.0220 | 0.0290 | 60% |
| Rb–F | 2.723 | 1 | 0.0059 | 0.0076 | 0.0120 | 0.0170 | 0.0247 | 0.0327 | 71% |
| Rb–F | 2.727 | 1 | 0.0055 | 0.0068 | 0.0103 | 0.0144 | 0.0209 | 0.0276 | 60% |
| Rb–F | 2.736 | 1 | 0.0061 | 0.0084 | 0.0136 | 0.0194 | 0.0284 | 0.0375 | 71% |
| Rb–F | 2.755 | 1 | 0.0061 | 0.0080 | 0.0127 | 0.0181 | 0.0264 | 0.0349 | 63% |
| Rb–F | 2.756 | 1 | 0.0067 | 0.0090 | 0.0145 | 0.0207 | 0.0304 | 0.0402 | 75% |
| Rb–F | 2.763 | 1 | 0.0061 | 0.0081 | 0.0128 | 0.0182 | 0.0266 | 0.0351 | 70% |
| Rb–F | 2.763 | 1 | 0.0056 | 0.0075 | 0.0119 | 0.0169 | 0.0246 | 0.0325 | 57% |
| Rb–F | 2.764 | 1 | 0.0064 | 0.0082 | 0.0130 | 0.0185 | 0.0270 | 0.0357 | 58% |
| Rb–F | 2.772 | 1 | 0.0063 | 0.0081 | 0.0128 | 0.0181 | 0.0265 | 0.0349 | 59% |
| Rb–F | 2.772 | 1 | 0.0059 | 0.0084 | 0.0135 | 0.0193 | 0.0282 | 0.0373 | 62% |
| Rb–F | 2.779 | 1 | 0.0062 | 0.0085 | 0.0137 | 0.0195 | 0.0286 | 0.0378 | 56% |
| Rb–F | 2.789 | 1 | 0.0068 | 0.0089 | 0.0142 | 0.0203 | 0.0298 | 0.0394 | 50% |
| Rb–F | 2.806 | 1 | 0.0058 | 0.0082 | 0.0133 | 0.0189 | 0.0276 | 0.0365 | 45% |
| Rb–F | 2.816 | 1 | 0.0069 | 0.0102 | 0.0170 | 0.0245 | 0.0360 | 0.0477 | 47% |
| Rb–F | 2.820 | 1 | 0.0071 | 0.0096 | 0.0157 | 0.0226 | 0.0331 | 0.0438 | 49% |
| Rb–F | 2.830 | 1 | 0.0070 | 0.0101 | 0.0167 | 0.0240 | 0.0354 | 0.0468 | 49% |
| Rb–F | 2.830 | 1 | 0.0083 | 0.0130 | 0.0224 | 0.0325 | 0.0481 | 0.0638 | 50% |
| Rb–F | 2.850 | 1 | 0.0072 | 0.0103 | 0.0173 | 0.0249 | 0.0366 | 0.0484 | 46% |
| Rb–F | 2.868 | 1 | 0.0075 | 0.0115 | 0.0197 | 0.0285 | 0.0420 | 0.0556 | 43% |
| Rb–F | 2.872 | 1 | 0.0079 | 0.0130 | 0.0226 | 0.0329 | 0.0487 | 0.0646 | 47% |
| Rb–F | 2.879 | 1 | 0.0067 | 0.0106 | 0.0181 | 0.0262 | 0.0386 | 0.0511 | 40% |
| Rb–F | 2.888 | 1 | 0.0081 | 0.0121 | 0.0206 | 0.0299 | 0.0442 | 0.0586 | 36% |
| Rb–F | 2.915 | 1 | 0.0065 | 0.0115 | 0.0200 | 0.0290 | 0.0428 | 0.0567 | 25% |
| Rb–F | 2.928 | 1 | 0.0088 | 0.0143 | 0.0250 | 0.0365 | 0.0540 | 0.0717 | 34% |
| Rb–F | 2.937 | 1 | 0.0081 | 0.0126 | 0.0217 | 0.0315 | 0.0466 | 0.0618 | 36% |
| Rb–F | 2.946 | 1 | 0.0084 | 0.0136 | 0.0237 | 0.0344 | 0.0509 | 0.0676 | 33% |
| Rb–F | 2.949 | 1 | 0.0084 | 0.0132 | 0.0228 | 0.0331 | 0.0489 | 0.0649 | 29% |
| Rb–F | 2.949 | 1 | 0.0072 | 0.0120 | 0.0206 | 0.0298 | 0.0441 | 0.0584 | 29% |
| Rb–F | 2.952 | 1 | 0.0086 | 0.0144 | 0.0252 | 0.0368 | 0.0545 | 0.0723 | 34% |
| Rb–F | 2.968 | 1 | 0.0078 | 0.0148 | 0.0265 | 0.0388 | 0.0575 | 0.0763 | 28% |
| Rb–F | 2.974 | 1 | 0.0089 | 0.0146 | 0.0256 | 0.0374 | 0.0554 | 0.0735 | 32% |
| Rb–F | 2.975 | 1 | 0.0107 | 0.0197 | 0.0357 | 0.0525 | 0.0781 | 0.1038 | 31% |
| Rb–F | 3.080 | 1 | 0.0133 | 0.0328 | 0.0619 | 0.0918 | 0.1370 | 0.1824 | 6% |
| Rb–F | 3.084 | 1 | 0.0095 | 0.0185 | 0.0334 | 0.0491 | 0.0729 | 0.0969 | 10% |
| Rb–F | 3.096 | 1 | 0.0146 | 0.0340 | 0.0643 | 0.0954 | 0.1424 | 0.1896 | 9% |
| Rb–F | 3.132 | 1 | 0.0101 | 0.0204 | 0.0373 | 0.0550 | 0.0818 | 0.1087 | 9% |
| Rb–F | 3.142 | 1 | 0.0096 | 0.0215 | 0.0397 | 0.0586 | 0.0871 | 0.1159 | −2% |
| Rb–F | 3.152 | 1 | 0.0145 | 0.0356 | 0.0675 | 0.1002 | 0.1496 | 0.1991 | −8% |
| Rb–F | 3.288 | 1 | 0.0114 | 0.0253 | 0.0470 | 0.0695 | 0.1036 | 0.1377 | −5% |
| Au–F | 2.201 | 1 | 0.0033 | 0.0037 | 0.0048 | 0.0063 | 0.0089 | 0.0115 | 86% |
| Hg–F | 2.098 | 1 | 0.0024 | 0.0025 | 0.0028 | 0.0034 | 0.0046 | 0.0058 | 87% |
| Hg–F | 2.144 | 1 | 0.0026 | 0.0029 | 0.0035 | 0.0045 | 0.0061 | 0.0079 | 91% |
| Hg–F | 2.160 | 1 | 0.0028 | 0.0030 | 0.0037 | 0.0047 | 0.0065 | 0.0083 | 83% |
| Hg–F | 2.187 | 1 | 0.0030 | 0.0032 | 0.0041 | 0.0052 | 0.0072 | 0.0094 | 81% |
| Hg–F | 2.224 | 1 | 0.0032 | 0.0036 | 0.0047 | 0.0062 | 0.0087 | 0.0114 | 83% |
| Hg–F | 2.230 | 1 | 0.0035 | 0.0038 | 0.0050 | 0.0067 | 0.0094 | 0.0122 | 79% |
| Hg–F | 2.241 | 1 | 0.0033 | 0.0037 | 0.0050 | 0.0066 | 0.0093 | 0.0121 | 77% |
| Hg–F | 2.245 | 1 | 0.0034 | 0.0037 | 0.0047 | 0.0062 | 0.0088 | 0.0114 | 78% |
| Hg–F | 2.265 | 1 | 0.0036 | 0.0041 | 0.0056 | 0.0075 | 0.0106 | 0.0138 | 80% |
| Hg–F | 2.274 | 1 | 0.0037 | 0.0042 | 0.0057 | 0.0077 | 0.0109 | 0.0142 | 84% |
| Hg–F | 2.286 | 1 | 0.0036 | 0.0041 | 0.0057 | 0.0077 | 0.0109 | 0.0143 | 78% |
| Hg–F | 2.287 | 1 | 0.0041 | 0.0053 | 0.0079 | 0.0110 | 0.0159 | 0.0209 | 68% |
| Hg–F | 2.303 | 1 | 0.0041 | 0.0049 | 0.0070 | 0.0096 | 0.0138 | 0.0181 | 71% |
| Hg–F | 2.314 | 1 | 0.0046 | 0.0057 | 0.0086 | 0.0120 | 0.0174 | 0.0229 | 75% |
| Hg–F | 2.340 | 1 | 0.0046 | 0.0058 | 0.0087 | 0.0121 | 0.0176 | 0.0231 | 63% |
| Hg–F | 2.395 | 1 | 0.0044 | 0.0064 | 0.0103 | 0.0146 | 0.0213 | 0.0281 | 61% |
| Hg–F | 2.398 | 1 | 0.0045 | 0.0056 | 0.0083 | 0.0116 | 0.0168 | 0.0221 | 69% |
| Hg–F | 2.428 | 1 | 0.0054 | 0.0072 | 0.0114 | 0.0161 | 0.0235 | 0.0311 | 66% |
| Hg–F | 2.446 | 1 | 0.0048 | 0.0063 | 0.0097 | 0.0136 | 0.0198 | 0.0261 | 62% |
| Hg–F | 2.478 | 1 | 0.0064 | 0.0089 | 0.0146 | 0.0210 | 0.0308 | 0.0408 | 54% |
| Hg–F | 2.673 | 1 | 0.0107 | 0.0215 | 0.0396 | 0.0585 | 0.0871 | 0.1158 | 26% |
| Hg–F | 2.690 | 1 | 0.0085 | 0.0167 | 0.0302 | 0.0444 | 0.0660 | 0.0877 | 34% |
| Hg–F | 2.719 | 1 | 0.0072 | 0.0116 | 0.0200 | 0.0291 | 0.0431 | 0.0571 | 34% |
| Tl–F | 2.089 | 1 | 0.0022 | 0.0022 | 0.0025 | 0.0030 | 0.0039 | 0.0049 | 92% |
| Tl–F | 2.118 | 1 | 0.0024 | 0.0025 | 0.0028 | 0.0035 | 0.0046 | 0.0059 | 90% |
| Tl–F | 2.118 | 1 | 0.0024 | 0.0025 | 0.0028 | 0.0034 | 0.0046 | 0.0058 | 91% |
| Tl–F | 2.120 | 1 | 0.0024 | 0.0024 | 0.0028 | 0.0034 | 0.0045 | 0.0058 | 90% |
| Tl–F | 2.138 | 1 | 0.0025 | 0.0026 | 0.0030 | 0.0037 | 0.0049 | 0.0062 | 88% |
| Tl–F | 2.160 | 1 | 0.0029 | 0.0031 | 0.0038 | 0.0048 | 0.0066 | 0.0085 | 85% |
| Tl–F | 2.162 | 1 | 0.0027 | 0.0028 | 0.0034 | 0.0042 | 0.0057 | 0.0073 | 83% |
| Tl–F | 2.166 | 1 | 0.0028 | 0.0029 | 0.0034 | 0.0043 | 0.0059 | 0.0076 | 86% |
| Tl–F | 2.169 | 1 | 0.0027 | 0.0028 | 0.0034 | 0.0042 | 0.0058 | 0.0074 | 85% |
| Tl–F | 2.174 | 1 | 0.0029 | 0.0031 | 0.0038 | 0.0049 | 0.0067 | 0.0087 | 82% |
| Tl–F | 2.175 | 1 | 0.0027 | 0.0029 | 0.0035 | 0.0044 | 0.0059 | 0.0076 | 85% |
| Tl–F | 2.181 | 1 | 0.0028 | 0.0029 | 0.0035 | 0.0044 | 0.0060 | 0.0077 | 84% |
| Tl–F | 2.181 | 1 | 0.0028 | 0.0030 | 0.0036 | 0.0046 | 0.0063 | 0.0082 | 86% |
| Tl–F | 2.186 | 1 | 0.0029 | 0.0031 | 0.0038 | 0.0048 | 0.0067 | 0.0086 | 85% |
| Tl–F | 2.193 | 1 | 0.0029 | 0.0030 | 0.0036 | 0.0046 | 0.0063 | 0.0081 | 86% |
| Tl–F | 2.210 | 1 | 0.0030 | 0.0032 | 0.0039 | 0.0050 | 0.0069 | 0.0089 | 87% |
| Tl–F | 2.216 | 1 | 0.0032 | 0.0035 | 0.0044 | 0.0058 | 0.0080 | 0.0104 | 87% |
| Tl–F | 2.228 | 1 | 0.0031 | 0.0033 | 0.0042 | 0.0054 | 0.0075 | 0.0097 | 84% |
| Tl–F | 2.267 | 1 | 0.0039 | 0.0045 | 0.0064 | 0.0087 | 0.0124 | 0.0162 | 81% |
| Tl–F | 2.332 | 1 | 0.0044 | 0.0051 | 0.0074 | 0.0101 | 0.0146 | 0.0192 | 71% |
| Tl–F | 2.359 | 1 | 0.0047 | 0.0060 | 0.0092 | 0.0130 | 0.0188 | 0.0248 | 66% |
| Tl–F | 2.377 | 1 | 0.0048 | 0.0065 | 0.0101 | 0.0142 | 0.0207 | 0.0273 | 63% |
| Tl–F | 2.388 | 1 | 0.0052 | 0.0066 | 0.0103 | 0.0145 | 0.0211 | 0.0279 | 67% |
| Tl–F | 2.460 | 1 | 0.0047 | 0.0057 | 0.0086 | 0.0120 | 0.0173 | 0.0228 | 71% |
| Tl–F | 2.461 | 1 | 0.0046 | 0.0062 | 0.0096 | 0.0135 | 0.0196 | 0.0258 | 72% |
| Tl–F | 2.464 | 1 | 0.0051 | 0.0069 | 0.0109 | 0.0154 | 0.0225 | 0.0297 | 55% |
| Au–Au | 2.649 | 1 | 0.0012 | 0.0017 | 0.0028 | 0.0041 | 0.0060 | 0.0079 | 85% |
| Au–Au | 2.676 | 1 | 0.0013 | 0.0019 | 0.0032 | 0.0047 | 0.0069 | 0.0092 | 82% |
| Au–Au | 2.685 | 1 | 0.0012 | 0.0019 | 0.0032 | 0.0047 | 0.0069 | 0.0092 | 76% |
| Au–Au | 2.703 | 1 | 0.0013 | 0.0019 | 0.0032 | 0.0047 | 0.0069 | 0.0092 | 77% |
| Au–Au | 2.735 | 1 | 0.0015 | 0.0024 | 0.0043 | 0.0062 | 0.0092 | 0.0122 | 73% |
| Au–Au | 2.772 | 1 | 0.0016 | 0.0028 | 0.0051 | 0.0074 | 0.0110 | 0.0147 | 74% |
| Au–Au | 2.781 | 1 | 0.0017 | 0.0031 | 0.0056 | 0.0082 | 0.0122 | 0.0162 | 76% |
| Au–Au | 2.800 | 1 | 0.0017 | 0.0033 | 0.0061 | 0.0089 | 0.0133 | 0.0177 | 58% |
| Au–Au | 2.811 | 1 | 0.0020 | 0.0047 | 0.0089 | 0.0132 | 0.0196 | 0.0261 | 60% |
| Au–Au | 2.878 | 1 | 0.0021 | 0.0045 | 0.0084 | 0.0124 | 0.0185 | 0.0246 | 59% |
| Au–Au | 2.883 | 1 | 0.0020 | 0.0039 | 0.0071 | 0.0105 | 0.0157 | 0.0209 | 63% |
| Au–Au | 2.929 | 1 | 0.0024 | 0.0056 | 0.0105 | 0.0156 | 0.0233 | 0.0310 | 51% |
| Au–Au | 2.957 | 1 | 0.0024 | 0.0061 | 0.0116 | 0.0173 | 0.0258 | 0.0343 | 41% |
| Au–Au | 2.997 | 1 | 0.0027 | 0.0071 | 0.0136 | 0.0203 | 0.0303 | 0.0404 | 41% |
| Au–Au | 3.028 | 1 | 0.0025 | 0.0062 | 0.0119 | 0.0176 | 0.0263 | 0.0351 | 36% |
| Au–Au | 3.072 | 1 | 0.0029 | 0.0077 | 0.0149 | 0.0221 | 0.0331 | 0.0441 | 32% |
| Au–Au | 3.448 | 1 | 0.0057 | 0.0209 | 0.0411 | 0.0615 | 0.0921 | 0.1228 | −5% |
| Hg–Au | 2.649 | 1 | 0.0012 | 0.0018 | 0.0030 | 0.0044 | 0.0065 | 0.0086 | 82% |
| Hg–Au | 2.653 | 1 | 0.0013 | 0.0020 | 0.0035 | 0.0051 | 0.0075 | 0.0100 | 91% |
| Hg–Au | 2.665 | 1 | 0.0012 | 0.0017 | 0.0029 | 0.0042 | 0.0062 | 0.0082 | 79% |
| Hg–Au | 2.667 | 1 | 0.0013 | 0.0019 | 0.0033 | 0.0048 | 0.0071 | 0.0094 | 81% |
| Hg–Au | 2.722 | 1 | 0.0015 | 0.0025 | 0.0044 | 0.0064 | 0.0095 | 0.0126 | 75% |
| Hg–Au | 2.749 | 1 | 0.0015 | 0.0025 | 0.0045 | 0.0066 | 0.0098 | 0.0130 | 78% |
| Hg–Au | 2.765 | 1 | 0.0016 | 0.0029 | 0.0053 | 0.0078 | 0.0116 | 0.0154 | 68% |
| Hg–Au | 2.767 | 1 | 0.0017 | 0.0033 | 0.0061 | 0.0090 | 0.0133 | 0.0177 | 66% |
| Hg–Au | 2.789 | 1 | 0.0016 | 0.0029 | 0.0052 | 0.0076 | 0.0113 | 0.0150 | 72% |
| Hg–Au | 2.831 | 1 | 0.0020 | 0.0045 | 0.0083 | 0.0123 | 0.0184 | 0.0245 | 56% |
| Hg–Au | 2.836 | 1 | 0.0019 | 0.0038 | 0.0071 | 0.0105 | 0.0156 | 0.0208 | 63% |
| Hg–Au | 2.839 | 1 | 0.0019 | 0.0040 | 0.0075 | 0.0110 | 0.0164 | 0.0219 | 57% |
| Hg–Au | 2.851 | 1 | 0.0021 | 0.0045 | 0.0085 | 0.0126 | 0.0187 | 0.0249 | 55% |
| Hg–Au | 2.879 | 1 | 0.0021 | 0.0047 | 0.0089 | 0.0132 | 0.0196 | 0.0261 | 50% |
| Hg–Au | 2.922 | 1 | 0.0023 | 0.0052 | 0.0097 | 0.0145 | 0.0216 | 0.0287 | 55% |
| Hg–Au | 2.929 | 1 | 0.0023 | 0.0054 | 0.0103 | 0.0152 | 0.0227 | 0.0302 | 47% |
| Hg–Au | 2.939 | 1 | 0.0026 | 0.0068 | 0.0131 | 0.0195 | 0.0291 | 0.0388 | 42% |
| Hg–Au | 3.086 | 1 | 0.0037 | 0.0108 | 0.0210 | 0.0314 | 0.0469 | 0.0625 | 33% |
| Hg–Au | 3.090 | 1 | 0.0034 | 0.0096 | 0.0187 | 0.0278 | 0.0416 | 0.0555 | 39% |
| Hg–Au | 3.361 | 1 | 0.0048 | 0.0161 | 0.0316 | 0.0473 | 0.0708 | 0.0943 | 21% |
| Hg–Au | 3.401 | 1 | 0.0045 | 0.0148 | 0.0290 | 0.0433 | 0.0648 | 0.0864 | 9% |
| Hg–Au | 3.434 | 1 | 0.0038 | 0.0119 | 0.0233 | 0.0348 | 0.0521 | 0.0694 | 21% |
| Tl–Au | 2.671 | 1 | 0.0012 | 0.0018 | 0.0031 | 0.0045 | 0.0066 | 0.0087 | 78% |
| Tl–Au | 2.750 | 1 | 0.0015 | 0.0027 | 0.0049 | 0.0072 | 0.0107 | 0.0142 | 69% |
| Tl–Au | 2.782 | 1 | 0.0018 | 0.0037 | 0.0069 | 0.0101 | 0.0151 | 0.0201 | 71% |
| Tl–Au | 2.792 | 1 | 0.0018 | 0.0038 | 0.0070 | 0.0104 | 0.0155 | 0.0206 | 56% |
| Tl–Au | 2.866 | 1 | 0.0020 | 0.0042 | 0.0078 | 0.0115 | 0.0172 | 0.0228 | 54% |
| Tl–Au | 2.912 | 1 | 0.0026 | 0.0068 | 0.0130 | 0.0193 | 0.0289 | 0.0385 | 48% |
| Tl–Au | 3.072 | 1 | 0.0055 | 0.0210 | 0.0415 | 0.0620 | 0.0929 | 0.1239 | −14% |

Where a shell is narrow, a measurement sees its thermal σ² and the static variance of its lengths added together. By kind, and split at any gap of over 0.2 Å, these are:

| Pair | Contacts in the primitive cell | Mean length (Å) | Static variance (Å²) | Thermal σ² at 20 K (Å²) | At 300 K | Range of lengths (Å) | Range of σ² at 300 K |
| --- | --- | --- | --- | --- | --- | --- | --- |
| K–F | 41 | 2.708 | 0.0319 | 0.0080 | 0.0309 | 2.488 to 3.282 | 0.0105 to 0.1602 |
| Rb–F | 44 | 2.876 | 0.0205 | 0.0077 | 0.0328 | 2.690 to 3.288 | 0.0144 to 0.1002 |
| Au–F | 1 | 2.201 | 0.0000 | 0.0033 | 0.0063 | 2.201 to 2.201 | 0.0063 to 0.0063 |
| Hg–F | 23 | 2.340 | 0.0277 | 0.0045 | 0.0139 | 2.098 to 2.719 | 0.0034 to 0.0585 |
| Tl–F | 26 | 2.234 | 0.0128 | 0.0033 | 0.0069 | 2.089 to 2.464 | 0.0030 to 0.0154 |
| Au–Au from 2.65 Å | 16 | 2.835 | 0.0166 | 0.0019 | 0.0111 | 2.649 to 3.072 | 0.0041 to 0.0221 |
| Au–Au from 3.45 Å | 1 | 3.448 | 0.0000 | 0.0057 | 0.0615 | 3.448 to 3.448 | 0.0615 to 0.0615 |
| Hg–Au from 2.65 Å | 19 | 2.823 | 0.0164 | 0.0020 | 0.0118 | 2.649 to 3.090 | 0.0042 to 0.0314 |
| Hg–Au from 3.36 Å | 3 | 3.399 | 0.0009 | 0.0043 | 0.0418 | 3.361 to 3.434 | 0.0348 to 0.0473 |
| Tl–Au | 7 | 2.835 | 0.0145 | 0.0023 | 0.0179 | 2.671 to 3.072 | 0.0045 to 0.0620 |

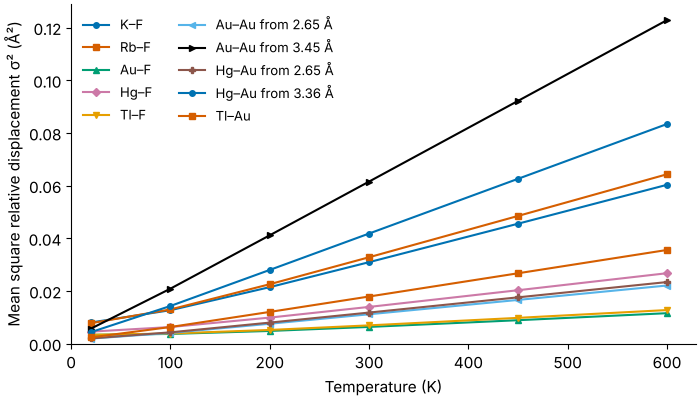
The mean σ² of each kind of near contact in S82. A stiff bond has a small value that rises slowly.

#### Pair distribution

Every pair within 13.5 Å adds a Gaussian of variance σ² at its distance. With ρᵢⱼ(r) the pairs of two elements per Å and per atom, each counted from both of its atoms, ρ the atoms per Å³ and w an element's weight, G(r) = Σ wᵢ·wⱼ·ρᵢⱼ(r)/(⟨w⟩²·r) − 4πr·ρ. Here ρ = 1/18.791. For X-rays w is taken as the atomic number, and for neutrons it is the natural element's scattering length in pymatgen's table. At 300 K, in 1/Å²:

| r (Å) | X-rays | neutrons |
| --- | --- | --- |
| 1.20 | −0.80 | −0.80 |
| 1.30 | −0.87 | −0.87 |
| 1.40 | −0.94 | −0.94 |
| 1.50 | −1.00 | −1.00 |
| 1.60 | −1.07 | −1.07 |
| 1.70 | −1.14 | −1.14 |
| 1.80 | −1.20 | −1.20 |
| 1.90 | −1.27 | −1.27 |
| 2.00 | −1.23 | −1.13 |
| 2.10 | −0.50 | 0.36 |
| 2.20 | −0.16 | 1.18 |
| 2.30 | −0.72 | 0.26 |
| 2.40 | −1.05 | −0.32 |
| 2.50 | −0.94 | −0.37 |
| 2.60 | 1.69 | 0.66 |
| 2.70 | 5.39 | 2.16 |
| 2.80 | 4.74 | 2.11 |
| 2.90 | 2.80 | 1.35 |
| 3.00 | 0.93 | 0.45 |
| 3.10 | −0.31 | −0.30 |
| 3.20 | −0.88 | −0.72 |
| 3.30 | −0.88 | −0.80 |
| 3.40 | −0.39 | −0.56 |
| 3.50 | 0.27 | −0.19 |
| 3.60 | 0.65 | 0.04 |
| 3.70 | 0.55 | −0.03 |
| 3.80 | 0.27 | −0.21 |
| 3.90 | 0.17 | −0.25 |
| 4.00 | 0.26 | −0.17 |
| 4.10 | 0.38 | −0.06 |
| 4.20 | 0.34 | −0.03 |
| 4.30 | 0.12 | −0.11 |
| 4.40 | −0.10 | −0.21 |
| 4.50 | −0.13 | −0.18 |
| 4.60 | 0.18 | 0.06 |
| 4.70 | 0.75 | 0.40 |
| 4.80 | 1.12 | 0.64 |
| 4.90 | 1.09 | 0.65 |
| 5.00 | 0.87 | 0.52 |
| 5.10 | 0.71 | 0.39 |
| 5.20 | 0.67 | 0.26 |
| 5.30 | 0.37 | 0.03 |
| 5.40 | −0.13 | −0.22 |
| 5.50 | −0.44 | −0.30 |
| 5.60 | −0.61 | −0.27 |
| 5.70 | −0.66 | −0.23 |
| 5.80 | −0.64 | −0.22 |
| 5.90 | −0.65 | −0.23 |
| 6.00 | −0.70 | −0.20 |
| 6.10 | −0.64 | −0.10 |
| 6.20 | −0.40 | 0.04 |
| 6.30 | −0.19 | 0.09 |
| 6.40 | −0.22 | −0.01 |
| 6.50 | −0.34 | −0.17 |
| 6.60 | −0.28 | −0.20 |
| 6.70 | 0.13 | −0.01 |
| 6.80 | 0.81 | 0.32 |
| 6.90 | 1.37 | 0.61 |
| 7.00 | 1.35 | 0.66 |
| 7.10 | 0.82 | 0.47 |
| 7.20 | 0.28 | 0.24 |
| 7.30 | 0.02 | 0.10 |
| 7.40 | 0.03 | 0.06 |
| 7.50 | 0.16 | 0.08 |
| 7.60 | 0.20 | 0.06 |
| 7.70 | 0.12 | −0.03 |
| 7.80 | 0.10 | −0.12 |
| 7.90 | 0.17 | −0.14 |
| 8.00 | 0.17 | −0.12 |

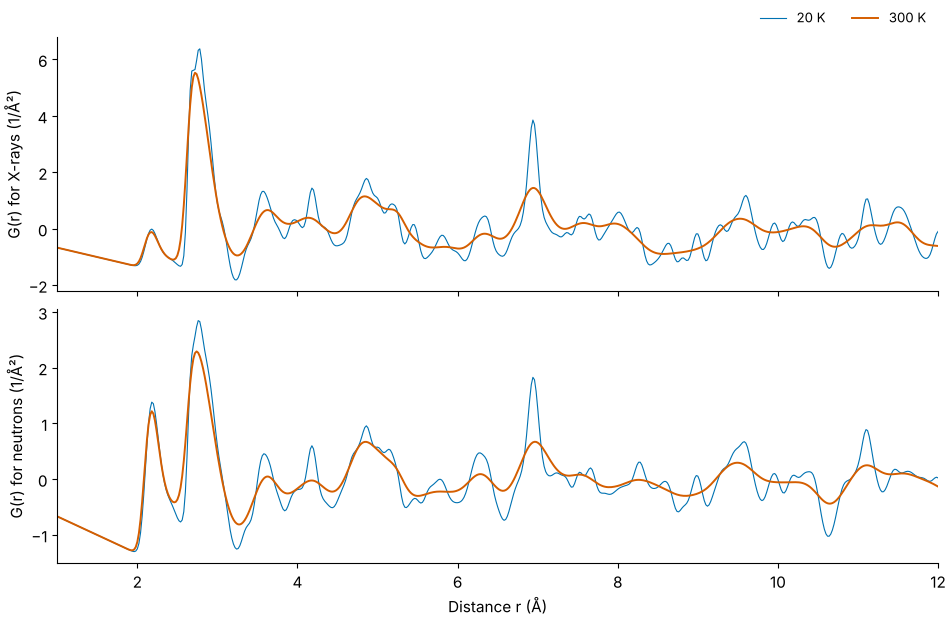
The reduced pair distribution function of S82 at 20 and 300 K, weighted for X-rays and for neutrons. The peaks' widths come from harmonic vibration alone, with no instrument's blur.

#### Kinetic energies and isotopes

An atom's kinetic energy K is half of its share of every mode's energy, and its mean force constant is its mass times its mean square angular frequency. K exceeds the classical 3kT/2 by an amount that, when hot, goes as the force constant over the mass, so among one element's sites the stiffest draws the heavy isotopes most. Modes too soft to count elsewhere are given their classical energy here. For a nominal isotope one unit heavier than the element's mean mass m, whether or not it has one, ln β = (K/kT − 3/2)/(m + 1), to first order in the mass. For the first site below at 300 K that is (43.326/25.852 − 1.5)/(19.00 + 1) = 8.80×10⁻³. Between two phases at equilibrium the difference of their 1000 ln β is the vibrational part of the fractionation, per thousand. In the heaviest elements the nucleus's size matters more.

| Element | Atoms | Nearest neighbour (Å) | K at 20 K (meV) | K at 300 K | K at 600 K | Force constant (N/m) | 1000 ln β at 300 K | At 600 K |
| --- | --- | --- | --- | --- | --- | --- | --- | --- |
| F | 1 | 2.216 | 21.552 | 43.326 | 79.887 | 71 | 8.80 | 2.25 |
| F | 1 | 2.230 | 19.919 | 42.495 | 79.451 | 57 | 7.19 | 1.83 |
| F | 1 | 2.118 | 22.688 | 44.232 | 80.397 | 87 | 10.55 | 2.75 |
| F | 1 | 2.166 | 19.468 | 42.819 | 79.639 | 63 | 7.82 | 2.01 |
| F | 1 | 2.174 | 21.302 | 43.291 | 79.875 | 71 | 8.73 | 2.24 |
| F | 1 | 2.162 | 21.117 | 43.189 | 79.823 | 69 | 8.53 | 2.19 |
| F | 1 | 2.160 | 21.786 | 43.482 | 79.975 | 74 | 9.10 | 2.34 |
| F | 1 | 2.241 | 23.609 | 43.996 | 80.235 | 81 | 10.09 | 2.59 |
| F | 1 | 2.210 | 22.573 | 43.557 | 80.006 | 74 | 9.24 | 2.37 |
| F | 1 | 2.303 | 19.631 | 42.311 | 79.353 | 54 | 6.83 | 1.74 |
| F | 1 | 2.314 | 20.210 | 42.506 | 79.453 | 57 | 7.21 | 1.83 |
| F | 1 | 2.089 | 24.360 | 44.957 | 80.787 | 99 | 11.95 | 3.12 |
| F | 1 | 2.201 | 20.658 | 42.894 | 79.661 | 64 | 7.96 | 2.04 |
| F | 1 | 2.265 | 21.876 | 43.140 | 79.784 | 68 | 8.44 | 2.15 |
| F | 1 | 2.118 | 21.374 | 43.950 | 80.247 | 82 | 10.00 | 2.60 |
| F | 1 | 2.186 | 23.355 | 43.989 | 80.242 | 82 | 10.08 | 2.60 |
| F | 1 | 2.187 | 19.371 | 42.641 | 79.539 | 60 | 7.47 | 1.92 |
| F | 1 | 2.224 | 18.916 | 42.537 | 79.485 | 59 | 7.27 | 1.87 |
| F | 1 | 2.160 | 20.974 | 43.176 | 79.818 | 69 | 8.51 | 2.19 |
| F | 1 | 2.169 | 19.525 | 42.824 | 79.639 | 63 | 7.83 | 2.01 |
| F | 1 | 2.193 | 21.453 | 43.338 | 79.902 | 71 | 8.82 | 2.27 |
| F | 1 | 2.138 | 18.633 | 43.039 | 79.771 | 68 | 8.24 | 2.14 |
| F | 1 | 2.340 | 19.564 | 42.207 | 79.298 | 53 | 6.63 | 1.68 |
| F | 1 | 2.228 | 19.143 | 42.480 | 79.454 | 58 | 7.16 | 1.84 |
| F | 1 | 2.287 | 21.546 | 42.990 | 79.705 | 65 | 8.15 | 2.08 |
| F | 1 | 2.181 | 22.842 | 43.832 | 80.160 | 79 | 9.78 | 2.52 |
| F | 1 | 2.144 | 20.177 | 43.242 | 79.866 | 70 | 8.63 | 2.23 |
| F | 1 | 2.120 | 21.385 | 43.989 | 80.277 | 83 | 10.08 | 2.63 |
| F | 1 | 2.175 | 20.610 | 43.338 | 79.914 | 72 | 8.82 | 2.28 |
| F | 1 | 2.267 | 21.723 | 43.050 | 79.736 | 66 | 8.26 | 2.11 |
| F | 1 | 2.181 | 20.101 | 42.971 | 79.715 | 66 | 8.11 | 2.09 |
| F | 1 | 2.098 | 22.561 | 44.026 | 80.277 | 83 | 10.15 | 2.63 |
| K | 1 | 2.488 | 12.537 | 40.451 | 78.404 | 53 | 1.61 | 0.41 |
| K | 1 | 2.572 | 12.331 | 40.250 | 78.299 | 46 | 1.42 | 0.36 |
| K | 1 | 2.509 | 13.877 | 40.644 | 78.500 | 59 | 1.80 | 0.46 |
| K | 1 | 2.575 | 12.698 | 40.298 | 78.323 | 48 | 1.47 | 0.37 |
| K | 1 | 2.532 | 12.453 | 40.381 | 78.367 | 50 | 1.55 | 0.39 |
| K | 1 | 2.539 | 12.176 | 40.239 | 78.293 | 46 | 1.41 | 0.36 |
| Rb | 1 | 2.706 | 8.725 | 39.540 | 77.939 | 52 | 0.34 | 0.09 |
| Rb | 1 | 2.690 | 7.777 | 39.384 | 77.861 | 41 | 0.27 | 0.07 |
| Rb | 1 | 2.830 | 6.741 | 39.210 | 77.773 | 29 | 0.19 | 0.05 |
| Rb | 1 | 2.755 | 8.851 | 39.541 | 77.939 | 52 | 0.34 | 0.09 |
| Rb | 1 | 2.736 | 7.398 | 39.327 | 77.832 | 37 | 0.25 | 0.06 |
| Rb | 1 | 2.704 | 8.739 | 39.557 | 77.948 | 53 | 0.35 | 0.09 |
| Au | 1 | 2.201 | 7.878 | 39.500 | 77.920 | 114 | 0.14 | 0.04 |
| Au | 1 | 2.649 | 8.688 | 39.602 | 77.971 | 130 | 0.16 | 0.04 |
| Au | 1 | 2.703 | 8.747 | 39.568 | 77.953 | 124 | 0.15 | 0.04 |
| Au | 1 | 2.685 | 8.580 | 39.533 | 77.936 | 119 | 0.15 | 0.04 |
| Au | 1 | 2.649 | 8.905 | 39.587 | 77.963 | 127 | 0.16 | 0.04 |
| Au | 1 | 2.667 | 9.309 | 39.705 | 78.023 | 146 | 0.18 | 0.05 |
| Au | 1 | 2.665 | 8.349 | 39.518 | 77.928 | 116 | 0.14 | 0.04 |
| Hg | 1 | 2.241 | 8.358 | 39.649 | 77.997 | 141 | 0.17 | 0.04 |
| Hg | 1 | 2.160 | 8.158 | 39.627 | 77.987 | 138 | 0.16 | 0.04 |
| Hg | 1 | 2.224 | 8.126 | 39.633 | 77.990 | 139 | 0.16 | 0.04 |
| Hg | 1 | 2.144 | 8.405 | 39.693 | 78.021 | 149 | 0.18 | 0.04 |
| Hg | 1 | 2.230 | 7.509 | 39.494 | 77.918 | 116 | 0.14 | 0.03 |
| Hg | 1 | 2.187 | 8.986 | 39.768 | 78.058 | 161 | 0.19 | 0.05 |
| Hg | 1 | 2.098 | 7.953 | 39.630 | 77.991 | 140 | 0.16 | 0.04 |
| Tl | 1 | 2.089 | 11.243 | 40.733 | 78.568 | 332 | 0.37 | 0.10 |
| Tl | 1 | 2.118 | 11.155 | 40.665 | 78.531 | 319 | 0.36 | 0.09 |
| Tl | 1 | 2.174 | 8.830 | 39.796 | 78.074 | 169 | 0.19 | 0.05 |
| Tl | 1 | 2.162 | 9.144 | 39.896 | 78.126 | 186 | 0.21 | 0.05 |
| Tl | 1 | 2.160 | 8.828 | 39.835 | 78.095 | 176 | 0.20 | 0.05 |
| Tl | 1 | 2.460 | 5.723 | 39.126 | 77.731 | 57 | 0.07 | 0.02 |

### Limits

As a test, six supercells were drawn from the harmonic phonons' own distribution of displacements, with zero-point motion. This is the rms force that the harmonic constants miss in them, as a share of the whole, at the first of 100, 300 and 600 K where it passes 40%. The test's supercell is smaller than the phonons', and has harmonic constants of its own. A large share need not shift an element's mean frequency much.

| T (K) | All atoms of S82 | F | K | Rb | Au | Hg | Tl |
| --- | --- | --- | --- | --- | --- | --- | --- |
| 300 | 44% | 46% | 57% | 47% | 38% | 43% | 37% |

The motion is harmonic, so the peaks are symmetric. These values have no error bar of their own. In S82 44% of the rms force at 300 K isn't harmonic, so its values at that temperature and above are rough. No separate long-range electric term is added to the phonons, so the splitting of longitudinal from transverse optical modes is missing at Γ and rough near it. The K–F shell has no clear end, as the next distance after 3.282 Å is 3.478 Å. Neutrons are strongly absorbed by natural Hg, and that absorption is left out.

## Optical properties of K6Rb6Tl6Hg7Au7F32 in polymorph S82

It is one ordered structure, in space group P1.

#### Set-up

The cell has 64 atoms, and these vectors in Å, which fix the axes x, y and z and all fractional coordinates: a₁ = (6.8959, 0.0000, 0.0000); a₂ = (-1.0823, 11.0895, 0.0000); a₃ = (-2.4284, -5.6725, 15.7871). The ground state is that of r²SCAN+rVV10 in VASP, at 600 eV on a 5×3×2 mesh, with 695 valence electrons.

```
       N       E                     dE             d eps       ncg     rms          rms(c)
DAV:   1    -0.140017705457E+04   -0.14002E+04   -0.55181E+01 23952   0.686E+01    0.661E+01
DAV:   2    -0.142762948073E+04   -0.27452E+02   -0.28158E+02 25096   0.801E+01    0.440E+01
DAV:   3    -0.139060957908E+04    0.37020E+02   -0.74171E+01 23672   0.290E+01    0.326E+01
DAV:   4    -0.136475549035E+04    0.25854E+02   -0.73187E+01 24840   0.233E+01    0.113E+01
DAV:   5    -0.136347522044E+04    0.12803E+01   -0.84050E+00 24752   0.136E+01    0.836E+00
DAV:   6    -0.136297342884E+04    0.50179E+00   -0.15653E+00 24928   0.519E+00    0.632E+00
DAV:   7    -0.136291153587E+04    0.61893E-01   -0.46856E-01 23592   0.343E+00    0.436E+00
DAV:   8    -0.136255486431E+04    0.35667E+00   -0.22410E-01 23888   0.269E+00    0.292E+00
DAV:   9    -0.136239222466E+04    0.16264E+00   -0.83264E-01 24480   0.421E+00    0.172E+00
DAV:  10    -0.136242121122E+04   -0.28987E-01   -0.26116E-01 21984   0.166E+00    0.208E+00
DAV:  11    -0.136242386001E+04   -0.26488E-02   -0.11455E-02 22320   0.631E-01    0.141E+00
DAV:  12    -0.136242063631E+04    0.32237E-02   -0.12862E-02 24040   0.113E+00    0.150E+00
DAV:  13    -0.136241191217E+04    0.87241E-02   -0.13669E-02 24096   0.970E-01    0.125E+00
DAV:  14    -0.136241225922E+04   -0.34705E-03   -0.11460E-02 23688   0.442E-01    0.123E+00
DAV:  15    -0.136241318029E+04   -0.92106E-03   -0.43170E-03 21080   0.271E-01    0.129E+00
DAV:  16    -0.136241291680E+04    0.26349E-03   -0.53056E-04 20336   0.856E-02    0.125E+00
DAV:  17    -0.136241295266E+04   -0.35863E-04   -0.41224E-04 19624   0.118E-01    0.129E+00
DAV:  18    -0.136241316680E+04   -0.21414E-03   -0.81422E-04 22544   0.188E-01    0.135E+00
DAV:  19    -0.136241348560E+04   -0.31880E-03   -0.65269E-04 20248   0.109E-01    0.145E+00
DAV:  20    -0.136241354650E+04   -0.60900E-04   -0.26129E-04 19016   0.802E-02    0.158E+00
DAV:  21    -0.136241179128E+04    0.17552E-02   -0.20844E-02 21976   0.945E-01    0.413E-01
DAV:  22    -0.136241423955E+04   -0.24483E-02   -0.23947E-02 23168   0.789E-01    0.108E+00
DAV:  23    -0.136241386937E+04    0.37018E-03   -0.43536E-03 21672   0.291E-01    0.880E-01
DAV:  24    -0.136241294266E+04    0.92671E-03   -0.12967E-03 20280   0.186E-01    0.751E-01
DAV:  25    -0.136241288553E+04    0.57133E-04   -0.22273E-04 16064   0.450E-02    0.717E-01
DAV:  26    -0.136241241614E+04    0.46939E-03   -0.60871E-04 19664   0.140E-01    0.410E-01
DAV:  27    -0.136241196606E+04    0.45007E-03   -0.21151E-03 21816   0.264E-01    0.210E-01
DAV:  28    -0.136241197115E+04   -0.50824E-05   -0.39111E-04 17464   0.628E-02    0.132E-01
DAV:  29    -0.136241197092E+04    0.22318E-06   -0.16442E-05  9648   0.422E-02
   1 F= -.13624120E+04 E0= -.13623927E+04  d E =-.385178E-01
```

Its density was then held while many empty bands were found on other meshes. ε₂ is the sum of the squared dipoles of all the vertical transitions at each energy, broadened by Gaussians of 0.2 eV, and ε₁ follows from it by the Kramers–Kronig relation. This treats electrons and holes as independent, so it has no excitons, no local fields and no transitions that need a phonon. These are the optical run's main settings.

```
ENCUT = 600
NBANDS = 682
ISMEAR = 0
SIGMA = 0.2
METAGGA = R2SCAN
LUSE_VDW = True
BPARAM = 11.95
CPARAM = 0.0093
ICHARG = 11
LOPTICS = True
OMEGAMAX = 120
NEDOS = 12001
CSHIFT = 0.01
```

#### Convergence

Bands cross the Fermi level, so there is no gap, and the free electrons screen light with a plasma energy ωp, which their velocities at the Fermi level set. The run has no spin. Magnetic order or a larger cell, which it doesn't allow, could open a gap. A run is complete up to its top band's lowest level, measured from the Fermi level, and VASP rounds the number of bands up to suit its processors.

On the 2×2×2 mesh VASP gives this tensor of ωp², in eV²:

```
 plasma frequency squared (from intraband transitions)
       0.000      -0.000      -0.000
      -0.000       0.000       0.000
      -0.000       0.000       0.000
```

On the 3×2×2 mesh VASP gives this tensor of ωp², in eV²:

```
 plasma frequency squared (from intraband transitions)
       0.035      -0.008       0.000
      -0.008       0.016       0.000
       0.000       0.000       0.000
```

On the 4×2×2 mesh VASP gives this tensor of ωp², in eV²:

```
 plasma frequency squared (from intraband transitions)
       0.397      -0.038       0.000
      -0.038       0.021      -0.000
       0.000      -0.000       0.000
```

| Mesh | Distinct points | Bands | Complete to (eV) | ωp² along x (eV²) | Along y | Along z |
| --- | --- | --- | --- | --- | --- | --- |
| 2×2×2 | 8 | 688 | 24.23 | 0.00 | 0.00 | 0.00 |
| 3×2×2 | 8 | 688 | 24.34 | 0.04 | 0.02 | 0.00 |
| 4×2×2 | 12 | 688 | 24.39 | 0.40 | 0.02 | 0.00 |

A metal's sums are rough, so the meshes are averaged. Symmetry cancels the velocity at every point of the 2×2×2 mesh, so its ωp² is left out of the mean, and it takes the others'. The free electrons add −ωp² / (ω (ω + iγ)) to the tensor, with an assumed damping γ of 0.1 eV. VASP's mean ωp² is 0.078 eV², whose root is 0.28 eV.

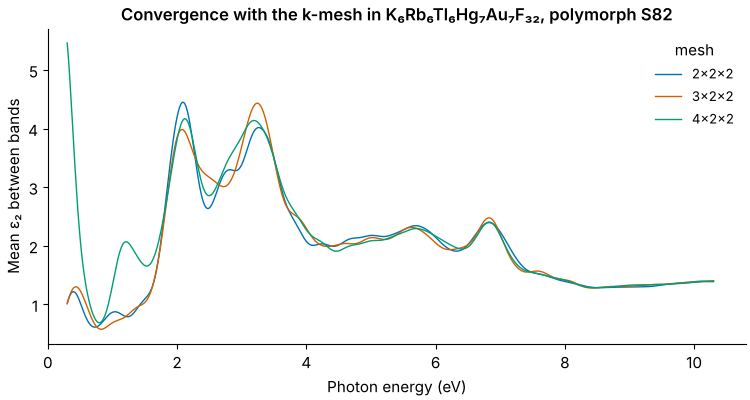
The mean ε₂ of transitions between bands on each k-mesh, as calculated, with no shift and no further smoothing.

#### The spectrum

 These are rows of VASP's imaginary part, every 0.1 eV and then every 0.5, on the 4×2×2 mesh, which has only the transitions between bands.

```
  frequency dependent IMAGINARY DIELECTRIC FUNCTION (independent particle, no local field effects) density-density
     E(ev)      X         Y         Z
    0.100000    9.146809    0.765130    0.033453
    0.200000   15.336394    1.224180    0.062095
    0.300000   15.179354    1.139122    0.077458
    0.400000   10.340339    0.770244    0.086587
    0.500000    5.686741    0.588431    0.103267
    0.600000    3.008602    0.637834    0.125668
    0.700000    1.657279    0.671904    0.155064
    0.800000    1.210503    0.632650    0.211072
    0.900000    1.668575    0.612270    0.299859
    1.000000    2.996002    0.592324    0.389949
    1.100000    4.558749    0.533834    0.436991
    1.200000    5.276105    0.494670    0.433393
    1.300000    4.955436    0.534987    0.428113
    1.400000    4.189130    0.701543    0.479054
    1.500000    3.335662    1.060866    0.594218
    1.600000    2.801427    1.589472    0.741591
    1.700000    2.886410    2.216839    0.927302
    1.800000    3.431848    2.984024    1.179352
    1.900000    4.323355    3.806424    1.436483
    2.000000    5.407634    4.404375    1.630681
    2.100000    5.992074    4.719577    1.762929
    2.200000    5.453287    4.769850    1.802538
    2.300000    4.206419    4.436037    1.799971
    2.400000    3.183949    3.963996    1.866060
    2.500000    2.743737    3.873669    1.946067
    2.600000    2.710487    4.213875    2.033252
    2.700000    2.857699    4.559326    2.317484
    2.800000    2.911739    4.666297    2.880410
    2.900000    2.704969    4.701847    3.598440
    3.000000    2.433373    4.803828    4.349731
    3.100000    2.313941    4.842444    5.032356
    3.200000    2.263110    4.708461    5.441687
    3.300000    2.123873    4.539611    5.455465
    3.400000    1.910937    4.401547    5.156535
    3.500000    1.746210    4.068764    4.649040
    3.600000    1.751697    3.440307    4.103563
    3.700000    1.940851    2.741037    3.724409
    3.800000    2.143165    2.204336    3.493572
    3.900000    2.186995    1.904016    3.235115
    4.000000    2.104451    1.813006    2.895889
    4.100000    2.032539    1.826109    2.606116
    4.200000    1.991651    1.830429    2.448088
    4.300000    1.891381    1.786622    2.350919
    4.400000    1.724222    1.746062    2.305857
    4.500000    1.584543    1.774710    2.380955
    4.600000    1.517197    1.854879    2.519439
    4.700000    1.488472    1.940348    2.589770
    4.800000    1.479410    2.027658    2.573322
    4.900000    1.507711    2.117369    2.545384
    5.000000    1.557665    2.167890    2.530577
    5.100000    1.594544    2.169640    2.507907
    5.200000    1.637153    2.192176    2.481046
    5.300000    1.722733    2.242744    2.460931
    5.400000    1.856880    2.247943    2.446150
    5.500000    2.037577    2.220139    2.419721
    5.600000    2.250474    2.226291    2.340104
    5.700000    2.430798    2.253089    2.200919
    5.800000    2.499024    2.261386    2.064011
    5.900000    2.447590    2.252928    1.978314
    6.000000    2.343828    2.218826    1.932270
    6.100000    2.245357    2.147131    1.902520
    6.200000    2.143904    2.066659    1.889368
    6.300000    2.012140    2.015401    1.900943
    6.400000    1.891333    2.010819    1.934808
    6.500000    1.877805    2.064422    1.993984
    6.600000    2.019733    2.179149    2.106205
    6.700000    2.256372    2.319216    2.258777
    6.800000    2.435509    2.406294    2.352539
    6.900000    2.403060    2.365839    2.313897
    7.000000    2.154796    2.190389    2.183800
    7.100000    1.851322    1.953908    2.037397
    7.200000    1.626356    1.748165    1.903878
    7.300000    1.494252    1.607875    1.803831
    7.400000    1.432381    1.509564    1.770185
    7.500000    1.415953    1.422789    1.790854
    7.600000    1.403257    1.353564    1.804526
    7.700000    1.369471    1.330928    1.772125
    7.800000    1.329326    1.351449    1.708706
    7.900000    1.302595    1.379794    1.639905
    8.000000    1.282742    1.392189    1.567313
    8.100000    1.254213    1.386738    1.488235
    8.200000    1.223109    1.369746    1.412588
    8.300000    1.208311    1.350707    1.351456
    8.400000    1.213904    1.340991    1.309391
    8.500000    1.229829    1.342469    1.286701
    8.600000    1.248656    1.343142    1.279069
    8.700000    1.270092    1.343023    1.276740
    8.800000    1.292616    1.359983    1.268838
    8.900000    1.310778    1.392688    1.253524
    9.000000    1.324347    1.412995    1.246124
    9.100000    1.336251    1.400934    1.260728
    9.200000    1.346485    1.366967    1.287749
    9.300000    1.359653    1.336049    1.304977
    9.400000    1.381986    1.321732    1.300548
    9.500000    1.405913    1.322447    1.284842
    9.600000    1.418147    1.329142    1.281839
    9.700000    1.419022    1.334613    1.299173
    9.800000    1.415468    1.341006    1.318820
    9.900000    1.410572    1.355436    1.330699
   10.000000    1.408749    1.376218    1.345507
   10.100000    1.412508    1.390059    1.365147
   10.200000    1.420717    1.390602    1.380061
   10.300000    1.432472    1.389348    1.388557
   10.500000    1.434743    1.399270    1.381614
   11.000000    1.361313    1.355729    1.322376
   11.500000    1.360465    1.325834    1.348118
   12.000000    1.308865    1.282324    1.238223
   12.500000    1.207287    1.202258    1.174780
   13.000000    1.131988    1.156504    1.155847
   13.500000    1.160798    1.141055    1.172098
   14.000000    1.220628    1.264030    1.234613
   14.500000    1.234590    1.227162    1.220709
   15.000000    1.161874    1.157623    1.193283
   15.500000    1.125236    1.089606    1.134627
   16.000000    1.074375    1.046471    1.090255
   16.500000    1.114297    1.165575    1.118601
   17.000000    1.270440    1.274014    1.224409
   17.500000    1.460808    1.349014    1.286785
   18.000000    1.449308    1.355825    1.309160
   18.500000    1.394642    1.367543    1.283113
   19.000000    1.346983    1.316154    1.275835
   19.500000    1.443022    1.380034    1.446649
   20.000000    1.559109    1.471588    1.557429
   20.500000    1.631220    1.576722    1.652269
   21.000000    1.592307    1.599953    1.634715
   21.500000    1.551946    1.577712    1.627319
   22.000000    1.429675    1.449231    1.453832
   22.500000    1.394278    1.418084    1.462732
   23.000000    1.369934    1.444471    1.514317
   23.500000    1.309465    1.379601    1.374840
   24.000000    1.210482    1.197041    1.185651
```

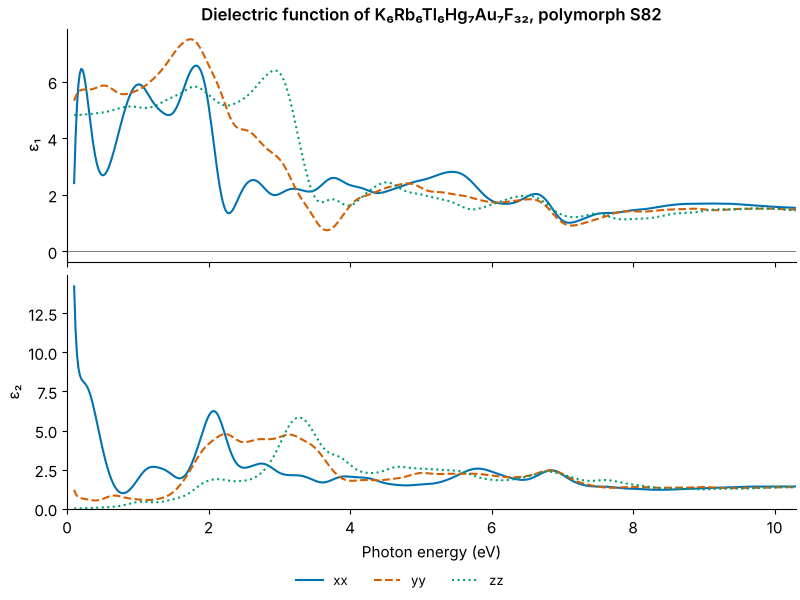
The real (top) and imaginary (bottom) diagonal parts of the dielectric tensor from independent transitions in r²SCAN+rVV10, with the free electrons' term. It is drawn from 0.1 eV, with the scales cut.

The table gives the tensor that results, in the axes above, each value as a mean over 0.02 eV. The complex index is n + ik = √ε, the absorption coefficient is α = 4πk/λ, and the reflectance face on is |(√ε − 1)/(√ε + 1)|². In the table n, k and α are those of the mean of the tensor's diagonal, and R is the mean over its three principal polarisations.

| Energy (eV) | ε₁ xx | ε₁ yy | ε₁ zz | ε₂ xx | ε₂ yy | ε₂ zz | n | k | α (1/µm) | R (%) |
| --- | --- | --- | --- | --- | --- | --- | --- | --- | --- | --- |
| 0.2 | 6.45 | 5.71 | 4.83 | 8.32 | 0.67 | 0.03 | 2.457 | 0.611 | 1.24 | 21.3 |
| 0.3 | 5.16 | 5.72 | 4.85 | 7.65 | 0.59 | 0.04 | 2.363 | 0.584 | 1.77 | 20.8 |
| 0.4 | 3.35 | 5.77 | 4.88 | 5.99 | 0.53 | 0.06 | 2.216 | 0.495 | 2.01 | 19.4 |
| 0.5 | 2.69 | 5.86 | 4.91 | 3.88 | 0.62 | 0.08 | 2.148 | 0.355 | 1.80 | 17.1 |
| 0.6 | 3.05 | 5.80 | 4.96 | 2.20 | 0.79 | 0.10 | 2.159 | 0.239 | 1.46 | 14.8 |
| 0.7 | 3.91 | 5.63 | 5.03 | 1.25 | 0.83 | 0.15 | 2.211 | 0.168 | 1.19 | 14.6 |
| 0.8 | 4.86 | 5.56 | 5.10 | 0.99 | 0.73 | 0.23 | 2.279 | 0.143 | 1.16 | 15.4 |
| 0.9 | 5.59 | 5.60 | 5.12 | 1.28 | 0.64 | 0.34 | 2.337 | 0.162 | 1.48 | 16.3 |
| 1.0 | 5.90 | 5.70 | 5.10 | 1.88 | 0.59 | 0.43 | 2.368 | 0.204 | 2.07 | 16.9 |
| 1.1 | 5.74 | 5.84 | 5.07 | 2.45 | 0.56 | 0.44 | 2.368 | 0.243 | 2.71 | 17.2 |
| 1.2 | 5.33 | 6.05 | 5.10 | 2.68 | 0.57 | 0.42 | 2.359 | 0.259 | 3.15 | 17.3 |
| 1.3 | 5.02 | 6.30 | 5.22 | 2.62 | 0.64 | 0.42 | 2.362 | 0.260 | 3.43 | 17.4 |
| 1.4 | 4.84 | 6.61 | 5.35 | 2.44 | 0.78 | 0.50 | 2.381 | 0.260 | 3.69 | 17.6 |
| 1.5 | 4.90 | 6.97 | 5.46 | 2.12 | 1.06 | 0.61 | 2.418 | 0.261 | 3.98 | 17.9 |
| 1.6 | 5.40 | 7.28 | 5.58 | 1.95 | 1.53 | 0.73 | 2.484 | 0.282 | 4.58 | 18.7 |
| 1.7 | 6.11 | 7.47 | 5.74 | 2.33 | 2.16 | 0.92 | 2.562 | 0.352 | 6.06 | 20.0 |
| 1.8 | 6.55 | 7.45 | 5.83 | 3.32 | 2.92 | 1.24 | 2.614 | 0.477 | 8.70 | 21.3 |
| 1.9 | 6.33 | 7.11 | 5.74 | 4.69 | 3.65 | 1.58 | 2.606 | 0.634 | 12.21 | 22.3 |
| 2.0 | 5.16 | 6.59 | 5.54 | 5.92 | 4.14 | 1.80 | 2.525 | 0.783 | 15.87 | 22.9 |
| 2.1 | 3.30 | 6.07 | 5.33 | 6.19 | 4.50 | 1.89 | 2.382 | 0.880 | 18.74 | 23.1 |
| 2.2 | 1.76 | 5.44 | 5.18 | 5.21 | 4.76 | 1.86 | 2.218 | 0.889 | 19.83 | 22.4 |
| 2.3 | 1.35 | 4.76 | 5.16 | 3.79 | 4.70 | 1.78 | 2.103 | 0.814 | 18.98 | 20.3 |
| 2.4 | 1.76 | 4.39 | 5.26 | 2.87 | 4.41 | 1.76 | 2.080 | 0.724 | 17.61 | 18.1 |
| 2.5 | 2.27 | 4.30 | 5.41 | 2.62 | 4.25 | 1.80 | 2.112 | 0.684 | 17.34 | 17.6 |
| 2.6 | 2.51 | 4.20 | 5.62 | 2.71 | 4.34 | 1.89 | 2.144 | 0.695 | 18.33 | 18.0 |
| 2.7 | 2.46 | 3.95 | 5.91 | 2.86 | 4.44 | 2.13 | 2.153 | 0.730 | 19.97 | 18.7 |
| 2.8 | 2.21 | 3.68 | 6.18 | 2.85 | 4.45 | 2.55 | 2.147 | 0.764 | 21.69 | 19.1 |
| 2.9 | 2.01 | 3.48 | 6.38 | 2.60 | 4.46 | 3.19 | 2.143 | 0.797 | 23.42 | 19.2 |
| 3.0 | 2.03 | 3.27 | 6.32 | 2.30 | 4.58 | 4.06 | 2.144 | 0.851 | 25.86 | 19.3 |
| 3.1 | 2.16 | 2.89 | 5.81 | 2.16 | 4.72 | 5.01 | 2.120 | 0.935 | 29.38 | 19.8 |
| 3.2 | 2.22 | 2.37 | 4.83 | 2.15 | 4.70 | 5.67 | 2.044 | 1.020 | 33.08 | 20.2 |
| 3.3 | 2.18 | 1.91 | 3.67 | 2.11 | 4.48 | 5.82 | 1.932 | 1.071 | 35.83 | 20.1 |
| 3.4 | 2.12 | 1.54 | 2.62 | 1.99 | 4.23 | 5.47 | 1.805 | 1.080 | 37.21 | 19.6 |
| 3.5 | 2.16 | 1.15 | 1.93 | 1.80 | 3.91 | 4.76 | 1.681 | 1.038 | 36.84 | 18.6 |
| 3.6 | 2.35 | 0.83 | 1.74 | 1.68 | 3.40 | 4.03 | 1.595 | 0.951 | 34.71 | 17.1 |
| 3.7 | 2.55 | 0.76 | 1.82 | 1.76 | 2.77 | 3.60 | 1.568 | 0.864 | 32.41 | 15.6 |
| 3.8 | 2.59 | 0.95 | 1.82 | 1.95 | 2.24 | 3.41 | 1.563 | 0.811 | 31.24 | 14.2 |
| 3.9 | 2.47 | 1.28 | 1.68 | 2.06 | 1.91 | 3.18 | 1.549 | 0.770 | 30.42 | 12.9 |
| 4.0 | 2.34 | 1.61 | 1.63 | 2.05 | 1.79 | 2.81 | 1.542 | 0.718 | 29.12 | 11.8 |
| 4.1 | 2.28 | 1.84 | 1.77 | 2.01 | 1.81 | 2.48 | 1.556 | 0.674 | 28.02 | 11.0 |
| 4.2 | 2.21 | 1.96 | 2.00 | 1.99 | 1.84 | 2.32 | 1.574 | 0.651 | 27.70 | 10.7 |
| 4.3 | 2.11 | 2.04 | 2.19 | 1.91 | 1.83 | 2.28 | 1.585 | 0.633 | 27.59 | 10.5 |
| 4.4 | 2.06 | 2.14 | 2.35 | 1.76 | 1.82 | 2.33 | 1.601 | 0.615 | 27.45 | 10.3 |
| 4.5 | 2.11 | 2.24 | 2.44 | 1.63 | 1.85 | 2.47 | 1.624 | 0.611 | 27.85 | 10.5 |
| 4.6 | 2.19 | 2.31 | 2.39 | 1.55 | 1.91 | 2.62 | 1.637 | 0.619 | 28.87 | 10.7 |
| 4.7 | 2.28 | 2.37 | 2.24 | 1.51 | 1.97 | 2.69 | 1.639 | 0.627 | 29.86 | 10.9 |
| 4.8 | 2.37 | 2.41 | 2.12 | 1.49 | 2.07 | 2.64 | 1.642 | 0.630 | 30.67 | 11.1 |
| 4.9 | 2.45 | 2.37 | 2.06 | 1.51 | 2.21 | 2.59 | 1.645 | 0.640 | 31.77 | 11.3 |
| 5.0 | 2.51 | 2.25 | 2.02 | 1.55 | 2.29 | 2.57 | 1.639 | 0.651 | 33.00 | 11.5 |
| 5.1 | 2.58 | 2.14 | 1.96 | 1.58 | 2.27 | 2.55 | 1.629 | 0.654 | 33.78 | 11.5 |
| 5.2 | 2.67 | 2.11 | 1.89 | 1.63 | 2.22 | 2.52 | 1.627 | 0.652 | 34.37 | 11.5 |
| 5.3 | 2.75 | 2.09 | 1.84 | 1.74 | 2.23 | 2.48 | 1.632 | 0.659 | 35.38 | 11.7 |
| 5.4 | 2.81 | 2.05 | 1.78 | 1.90 | 2.24 | 2.46 | 1.632 | 0.674 | 36.86 | 11.9 |
| 5.5 | 2.80 | 2.01 | 1.68 | 2.10 | 2.23 | 2.44 | 1.626 | 0.694 | 38.66 | 12.2 |
| 5.6 | 2.71 | 1.97 | 1.56 | 2.32 | 2.24 | 2.35 | 1.610 | 0.715 | 40.59 | 12.3 |
| 5.7 | 2.51 | 1.91 | 1.49 | 2.49 | 2.25 | 2.20 | 1.582 | 0.731 | 42.22 | 12.3 |
| 5.8 | 2.24 | 1.84 | 1.50 | 2.57 | 2.23 | 2.03 | 1.550 | 0.734 | 43.18 | 12.0 |
| 5.9 | 1.98 | 1.78 | 1.57 | 2.52 | 2.19 | 1.92 | 1.519 | 0.727 | 43.45 | 11.6 |
| 6.0 | 1.80 | 1.74 | 1.66 | 2.38 | 2.13 | 1.85 | 1.495 | 0.709 | 43.12 | 11.1 |
| 6.1 | 1.71 | 1.73 | 1.74 | 2.21 | 2.07 | 1.82 | 1.482 | 0.686 | 42.41 | 10.6 |
| 6.2 | 1.68 | 1.75 | 1.83 | 2.06 | 2.03 | 1.83 | 1.482 | 0.665 | 41.81 | 10.2 |
| 6.3 | 1.71 | 1.78 | 1.91 | 1.94 | 2.01 | 1.88 | 1.491 | 0.651 | 41.59 | 10.1 |
| 6.4 | 1.80 | 1.81 | 1.95 | 1.85 | 2.03 | 1.95 | 1.508 | 0.646 | 41.89 | 10.1 |
| 6.5 | 1.94 | 1.84 | 1.97 | 1.87 | 2.09 | 2.06 | 1.531 | 0.655 | 43.14 | 10.4 |
| 6.6 | 2.03 | 1.83 | 1.94 | 2.02 | 2.20 | 2.19 | 1.551 | 0.688 | 46.04 | 11.2 |
| 6.7 | 1.97 | 1.74 | 1.82 | 2.25 | 2.35 | 2.32 | 1.549 | 0.745 | 50.57 | 12.2 |
| 6.8 | 1.72 | 1.52 | 1.62 | 2.43 | 2.45 | 2.37 | 1.506 | 0.803 | 55.37 | 13.0 |
| 6.9 | 1.37 | 1.25 | 1.42 | 2.42 | 2.41 | 2.31 | 1.428 | 0.834 | 58.30 | 13.3 |
| 7.0 | 1.10 | 1.02 | 1.29 | 2.19 | 2.23 | 2.19 | 1.345 | 0.819 | 58.09 | 12.8 |
| 7.1 | 1.01 | 0.92 | 1.23 | 1.89 | 1.99 | 2.05 | 1.283 | 0.770 | 55.39 | 11.6 |
| 7.2 | 1.06 | 0.93 | 1.21 | 1.66 | 1.77 | 1.92 | 1.255 | 0.710 | 51.82 | 10.2 |
| 7.3 | 1.16 | 1.00 | 1.25 | 1.52 | 1.61 | 1.81 | 1.252 | 0.657 | 48.62 | 9.0 |
| 7.4 | 1.26 | 1.07 | 1.32 | 1.44 | 1.50 | 1.78 | 1.266 | 0.621 | 46.61 | 8.3 |
| 7.5 | 1.33 | 1.15 | 1.34 | 1.42 | 1.42 | 1.81 | 1.280 | 0.605 | 46.00 | 8.0 |
| 7.6 | 1.36 | 1.23 | 1.28 | 1.41 | 1.36 | 1.83 | 1.284 | 0.598 | 46.07 | 7.9 |
| 7.7 | 1.36 | 1.32 | 1.20 | 1.38 | 1.34 | 1.80 | 1.280 | 0.588 | 45.87 | 7.7 |
| 7.8 | 1.38 | 1.39 | 1.14 | 1.33 | 1.35 | 1.71 | 1.278 | 0.573 | 45.26 | 7.4 |
| 7.9 | 1.42 | 1.42 | 1.14 | 1.29 | 1.38 | 1.62 | 1.280 | 0.559 | 44.74 | 7.2 |
| 8.0 | 1.46 | 1.42 | 1.15 | 1.28 | 1.40 | 1.55 | 1.282 | 0.549 | 44.53 | 7.0 |
| 8.1 | 1.48 | 1.41 | 1.15 | 1.26 | 1.39 | 1.49 | 1.280 | 0.539 | 44.23 | 6.8 |
| 8.2 | 1.51 | 1.41 | 1.17 | 1.23 | 1.37 | 1.42 | 1.280 | 0.524 | 43.53 | 6.5 |
| 8.3 | 1.55 | 1.43 | 1.20 | 1.21 | 1.35 | 1.36 | 1.286 | 0.508 | 42.71 | 6.3 |
| 8.4 | 1.59 | 1.46 | 1.25 | 1.21 | 1.34 | 1.31 | 1.296 | 0.496 | 42.25 | 6.1 |
| 8.5 | 1.63 | 1.48 | 1.30 | 1.22 | 1.35 | 1.29 | 1.308 | 0.491 | 42.31 | 6.1 |
| 8.6 | 1.66 | 1.49 | 1.34 | 1.24 | 1.35 | 1.29 | 1.317 | 0.490 | 42.72 | 6.1 |
| 8.7 | 1.68 | 1.49 | 1.36 | 1.26 | 1.35 | 1.28 | 1.323 | 0.490 | 43.23 | 6.2 |
| 8.8 | 1.68 | 1.51 | 1.37 | 1.28 | 1.35 | 1.27 | 1.327 | 0.491 | 43.75 | 6.2 |
| 8.9 | 1.69 | 1.51 | 1.39 | 1.30 | 1.37 | 1.25 | 1.331 | 0.491 | 44.26 | 6.2 |
| 9.0 | 1.69 | 1.49 | 1.43 | 1.31 | 1.39 | 1.24 | 1.334 | 0.491 | 44.82 | 6.2 |
| 9.1 | 1.69 | 1.46 | 1.47 | 1.33 | 1.37 | 1.25 | 1.336 | 0.492 | 45.41 | 6.3 |
| 9.2 | 1.69 | 1.46 | 1.49 | 1.35 | 1.34 | 1.27 | 1.338 | 0.493 | 45.97 | 6.3 |
| 9.3 | 1.69 | 1.48 | 1.49 | 1.36 | 1.32 | 1.29 | 1.340 | 0.494 | 46.55 | 6.3 |
| 9.4 | 1.68 | 1.50 | 1.49 | 1.38 | 1.32 | 1.29 | 1.342 | 0.496 | 47.23 | 6.3 |
| 9.5 | 1.67 | 1.51 | 1.49 | 1.40 | 1.33 | 1.29 | 1.343 | 0.498 | 47.95 | 6.4 |
| 9.6 | 1.65 | 1.51 | 1.51 | 1.41 | 1.34 | 1.29 | 1.344 | 0.501 | 48.71 | 6.4 |
| 9.7 | 1.63 | 1.51 | 1.52 | 1.42 | 1.34 | 1.31 | 1.344 | 0.504 | 49.55 | 6.5 |
| 9.8 | 1.61 | 1.51 | 1.52 | 1.42 | 1.34 | 1.33 | 1.343 | 0.508 | 50.42 | 6.5 |
| 9.9 | 1.59 | 1.52 | 1.51 | 1.42 | 1.35 | 1.34 | 1.342 | 0.511 | 51.26 | 6.6 |
| 10.0 | 1.58 | 1.51 | 1.51 | 1.42 | 1.37 | 1.36 | 1.341 | 0.515 | 52.21 | 6.6 |
| 10.1 | 1.57 | 1.49 | 1.49 | 1.42 | 1.38 | 1.37 | 1.337 | 0.520 | 53.20 | 6.7 |
| 10.2 | 1.55 | 1.49 | 1.47 | 1.42 | 1.38 | 1.38 | 1.332 | 0.522 | 54.01 | 6.7 |
| 10.5 | 1.50 | 1.45 | 1.41 | 1.43 | 1.41 | 1.37 | 1.318 | 0.532 | 56.59 | 6.8 |
| 11.0 | 1.40 | 1.35 | 1.37 | 1.35 | 1.35 | 1.32 | 1.284 | 0.521 | 58.14 | 6.4 |
| 11.5 | 1.40 | 1.34 | 1.36 | 1.35 | 1.32 | 1.35 | 1.280 | 0.523 | 60.95 | 6.4 |
| 12.0 | 1.32 | 1.28 | 1.25 | 1.31 | 1.28 | 1.22 | 1.243 | 0.511 | 62.10 | 6.0 |
| 12.5 | 1.27 | 1.27 | 1.32 | 1.21 | 1.21 | 1.18 | 1.234 | 0.486 | 61.61 | 5.6 |
| 13.0 | 1.34 | 1.29 | 1.32 | 1.14 | 1.17 | 1.16 | 1.239 | 0.468 | 61.62 | 5.3 |
| 13.5 | 1.39 | 1.36 | 1.35 | 1.16 | 1.15 | 1.18 | 1.258 | 0.462 | 63.18 | 5.3 |
| 14.0 | 1.34 | 1.31 | 1.34 | 1.23 | 1.26 | 1.24 | 1.255 | 0.495 | 70.24 | 5.8 |
| 14.5 | 1.29 | 1.25 | 1.29 | 1.23 | 1.22 | 1.22 | 1.234 | 0.497 | 73.03 | 5.8 |
| 15.0 | 1.26 | 1.21 | 1.23 | 1.16 | 1.15 | 1.19 | 1.211 | 0.482 | 73.31 | 5.4 |
| 15.5 | 1.25 | 1.22 | 1.19 | 1.12 | 1.09 | 1.14 | 1.199 | 0.466 | 73.23 | 5.1 |
| 16.0 | 1.31 | 1.30 | 1.24 | 1.08 | 1.04 | 1.09 | 1.216 | 0.440 | 71.28 | 4.7 |
| 16.5 | 1.42 | 1.42 | 1.32 | 1.12 | 1.16 | 1.11 | 1.261 | 0.448 | 74.91 | 5.1 |
| 17.0 | 1.48 | 1.36 | 1.33 | 1.27 | 1.28 | 1.22 | 1.278 | 0.492 | 84.70 | 5.9 |
| 17.5 | 1.36 | 1.25 | 1.31 | 1.47 | 1.34 | 1.28 | 1.263 | 0.540 | 95.74 | 6.7 |
| 18.0 | 1.18 | 1.19 | 1.19 | 1.45 | 1.35 | 1.31 | 1.225 | 0.559 | 101.95 | 6.9 |
| 18.5 | 1.11 | 1.15 | 1.18 | 1.40 | 1.36 | 1.28 | 1.208 | 0.559 | 104.84 | 6.9 |
| 19.0 | 1.09 | 1.07 | 1.23 | 1.34 | 1.32 | 1.27 | 1.195 | 0.548 | 105.49 | 6.6 |
| 19.5 | 1.17 | 1.12 | 1.25 | 1.45 | 1.38 | 1.45 | 1.231 | 0.580 | 114.62 | 7.3 |
| 20.0 | 1.05 | 1.09 | 1.12 | 1.55 | 1.47 | 1.56 | 1.216 | 0.628 | 127.21 | 8.3 |
| 20.5 | 0.91 | 0.96 | 0.96 | 1.62 | 1.58 | 1.65 | 1.187 | 0.682 | 141.65 | 9.5 |
| 21.0 | 0.74 | 0.79 | 0.79 | 1.59 | 1.59 | 1.63 | 1.131 | 0.711 | 151.27 | 10.4 |
| 21.5 | 0.56 | 0.60 | 0.59 | 1.56 | 1.57 | 1.64 | 1.066 | 0.745 | 162.42 | 11.6 |
| 22.0 | 0.48 | 0.48 | 0.49 | 1.43 | 1.46 | 1.46 | 1.002 | 0.723 | 161.27 | 11.5 |
| 22.5 | 0.44 | 0.50 | 0.49 | 1.41 | 1.41 | 1.46 | 0.995 | 0.717 | 163.59 | 11.5 |
| 23.0 | 0.34 | 0.35 | 0.33 | 1.36 | 1.44 | 1.52 | 0.954 | 0.754 | 175.85 | 13.0 |
| 23.5 | 0.23 | 0.16 | 0.10 | 1.32 | 1.38 | 1.37 | 0.875 | 0.776 | 184.89 | 15.0 |
| 24.0 | 0.07 | 0.02 | 0.02 | 1.21 | 1.20 | 1.19 | 0.786 | 0.762 | 185.29 | 16.6 |

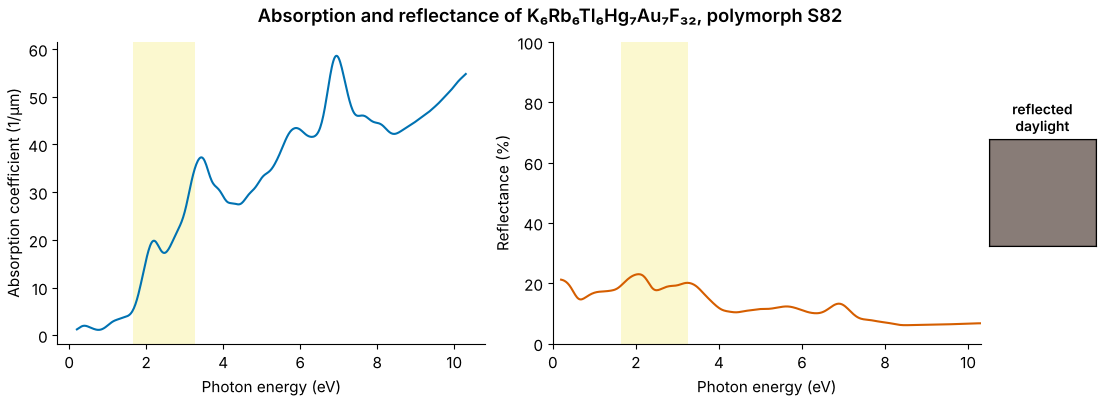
The absorption coefficient of the mean permittivity (left), and the reflectance face on as a mean over polarisations, smoothed by 0.05 eV (middle). Yellow marks the visible range. The square is the colour of reflected daylight.

Reflected daylight has the CIELAB coordinates L* 53, a* 3, b* 5, which is grey.

These are the most prominent peaks of the mean ε₂ between bands below 10 eV, after smoothing by 0.1 eV.

| Energy (eV) | ε₂ |
| --- | --- |
| 2.10 | 3.97 |
| 3.24 | 4.08 |
| 6.82 | 2.35 |

#### Energy loss and films

A fast electron loses energy in proportion to −Im(1/ε), which peaks at a plasmon, where ε₁ passes through zero. A peak at which ε₁ stays far from zero comes from transitions between bands, and the main plasmon can lie above the range shown. Local fields, which are left out, move such peaks. The curve is highest near the end of its range, and isn't reliable there, since local fields can damp such a rise strongly and the calculated bands are running out.

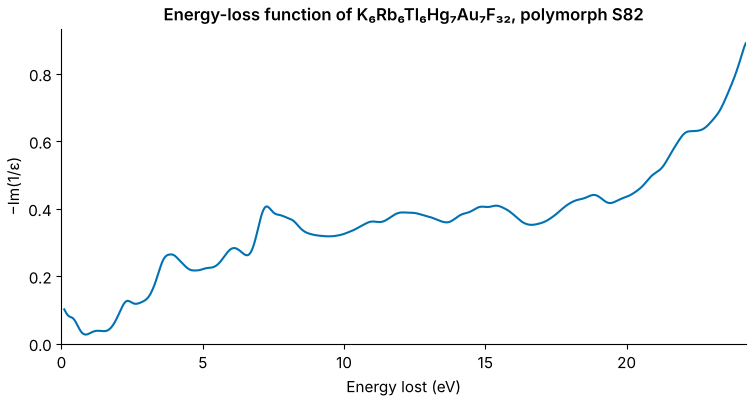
The loss function of the mean permittivity, as fast electrons would see it at small angles, smoothed by 0.1 eV.

A free-standing film of thickness d passes the share |(1 − r²) e^(iδ) / (1 − r² e^(2iδ))|² of the light, with r = (√ε − 1)/(√ε + 1) and δ = 2π √ε d/λ. The table gives it in %, for the mean permittivity.

| Wavelength (nm) | 5 nm | 20 nm | 50 nm |
| --- | --- | --- | --- |
| 193 | 74.3 | 37.8 | 11.9 |
| 248 | 77.3 | 42.4 | 17.9 |
| 355 | 74.8 | 38.0 | 14.0 |
| 405 | 75.2 | 38.5 | 17.7 |
| 486 | 82.9 | 50.3 | 27.5 |
| 589 | 80.3 | 45.6 | 23.0 |
| 656 | 85.0 | 52.1 | 28.2 |
| 1064 | 96.1 | 82.4 | 58.1 |
| 1550 | 98.5 | 92.5 | 77.2 |
| 2500 | 98.0 | 92.0 | 80.1 |

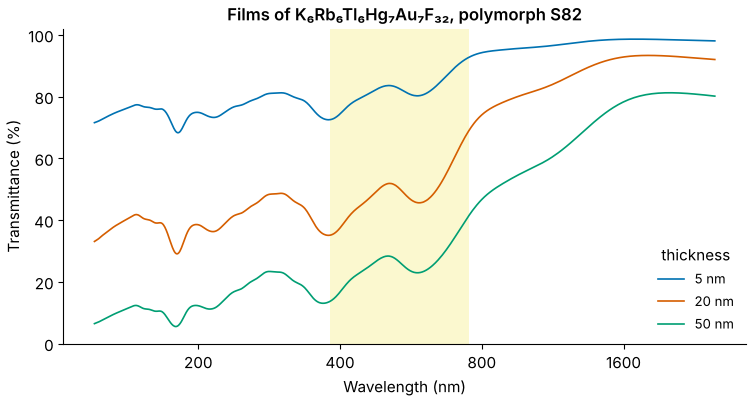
The transmittance of free-standing films of fine grains. Yellow marks the visible range.

#### Error bars

Each value was found again on each mesh alone. Its error bar is their standard deviation. The meshes are close to each other, and all have the same count along a₂ and a₃, so that covers only part of the sampling's error, and not the smearing, the functional or the assumed damping.

|  | Value | 2×2×2 | 3×2×2 | 4×2×2 | ± |
| --- | --- | --- | --- | --- | --- |
| Plasma energy of the free electrons, as a root mean square (eV) | 0.28 | left out | 0.13 | 0.37 | 0.17 |
| Greatest principal plasma energy (eV) | 0.47 | left out | 0.19 | 0.63 | 0.31 |
| Reflectance at 193 nm (%) | 10.1 | 10.1 | 10.2 | 10.1 | 0.1 |
| Reflectance at 450 nm (%) | 18.9 | 19.0 | 18.3 | 19.5 | 0.6 |
| Reflectance at 589 nm (%) | 23.1 | 23.6 | 22.6 | 23.0 | 0.5 |
| Reflectance at 1550 nm (%) | 15.4 | 15.7 | 15.3 | 15.3 | 0.2 |

#### Limits

The filling is smeared by 0.2 eV, which lowers the plasma energy of a band not much wider than that. The error bars don't cover it.

Along an axis with only two k-points symmetry can cancel the velocity, so VASP's plasma energy along it is probably too low, and a value near zero isn't a result.

The plasma energy isn't converged with the k-mesh, and so neither is the infrared.

n, k, α, the loss function and the films use the plain mean of ε, which is rough wherever ε₁ has unlike signs along the axes.
